# Simulated properties of Sc3Si2As3F32, polymorph S96

The nominal charges in Sc3Si2As3F32 are Sc +3, Si +4, As +5 and F -1. A structure search gave the polymorphs and their orderings their names. “The learned potential” is the interatomic potential of that search. Our DFT code, like VASP, is a plane-wave DFT code. These logs supplement a report on the compound, whose other calculations supply the inputs that aren't derived here.

S96, an ordered state, as relaxed in r²SCAN+rVV10 with no U, in fractional coordinates:
P1; a 4.915, b 9.751, c 11.623, α 89.0, β 78.6, γ 83.6
Sc 0.347 0.689 0.862
Sc 0.313 0.267 0.140
Sc 0.943 0.468 0.993
Si 0.102 0.268 0.710
Si 0.525 0.667 0.270
As 0.729 0.961 0.980
As 0.628 0.759 0.597
As 0.737 0.159 0.369
F 0.899 0.315 0.831
F 0.104 0.644 0.016
F 0.285 0.771 0.699
F 0.179 0.525 0.830
F 0.641 0.014 0.316
F 0.805 0.869 0.097
F 0.982 0.853 0.882
F 0.630 0.561 0.923
F 0.046 0.119 0.684
F 0.967 0.073 0.988
F 0.813 0.690 0.298
F 0.618 0.048 0.867
F 0.727 0.697 0.737
F 0.476 0.821 0.485
F 0.410 0.269 0.727
F 0.472 0.253 0.291
F 0.070 0.439 0.159
F 0.000 0.074 0.425
F 0.673 0.335 0.072
F 0.374 0.561 0.354
F 0.963 0.736 0.524
F 0.333 0.804 0.262
F 0.831 0.318 0.391
F 0.490 0.165 0.494
F 0.234 0.302 0.980
F 0.034 0.372 0.615
F 0.980 0.164 0.223
F 0.591 0.598 0.142
F 0.574 0.592 0.574
F 0.461 0.063 0.082
F 0.479 0.842 0.968
F 0.657 0.921 0.644
Sc has 6 or 7 F at 1.94–2.24 Å; Si has 4 F at 1.55–1.60 Å; As has 6 F at 1.69–1.87 Å.
By those neighbours, the Sc polyhedra share corners and edges with one another and form chains; no two Si share an anion; no two As share an anion. All the bonds between cations and anions together form isolated groups and sheets.

A calculation below may use another cell or other axes, or relax the structure again.

## Charges and bonding of Sc3Si2As3F32 in polymorph S96

It is one ordered structure, in space group P1.

Bader's analysis divides space at the surfaces across which the electron density has no gradient, so that each nucleus has a basin. The basins were found in the density of all electrons, rebuilt from the projector-augmented waves, with the weights of Yu and Trinkle in critic2. The smooth valence density was then added up in them, since a grid can't resolve the cusps at the nuclei.

The cell has 40 atoms, and these vectors in Å, which fix the axes x, y and z and all fractional coordinates: a₁ = (4.9151, 0.0038, 0.0359); a₂ = (1.0807, 9.6910, 0.0533); a₃ = (2.5313, 0.0008, 11.4116). The density is that of r²SCAN+rVV10 in VASP at 600 eV, on a 4×2×2 mesh of k-points, and is tabulated on a grid of 72×144×180 points.

```
       N       E                     dE             d eps       ncg     rms          rms(c)
DAV:   1    -0.315952443162E+03   -0.31595E+03   -0.67871E+00  7568   0.198E+01    0.372E+00
DAV:   2    -0.315806989020E+03    0.14545E+00   -0.71582E-01  8328   0.684E+00    0.257E+00
DAV:   3    -0.315800832051E+03    0.61570E-02   -0.11301E-01  8304   0.246E+00    0.131E+00
DAV:   4    -0.315800605820E+03    0.22623E-03   -0.21723E-02  7968   0.140E+00    0.282E-01
DAV:   5    -0.315800107628E+03    0.49819E-03   -0.64358E-03  8737   0.618E-01    0.107E-01
DAV:   6    -0.315800039365E+03    0.68263E-04   -0.11468E-03  8360   0.286E-01    0.447E-02
DAV:   7    -0.315799988137E+03    0.51228E-04   -0.84844E-05  5794   0.130E-01    0.203E-02
DAV:   8    -0.315799954509E+03    0.33628E-04   -0.47707E-05  4608   0.899E-02    0.970E-03
DAV:   9    -0.315799948572E+03    0.59369E-05   -0.10900E-04  5353   0.575E-02
   1 F= -.31579995E+03 E0= -.31579995E+03  d E =-.292075E-21
```

This is critic2's table, with the atoms in order of atomic number. Volumes are in bohr³, each of 0.14818 Å³. The last column has the valence electrons in each basin, and the columns cp, ncp and mult, which label the sites, aren't used. Nor are Pop and Lap, the sums of the whole density and its Laplacian, which the cusps spoil.

```
* Integrated atomic properties
# Integrable properties 1 to 4
# Id   cp   ncp   Name  Z   mult     Volume            Pop             Lap          electrons
  1    1    1      F    9   --   9.99226674E+01  9.78036334E+00  5.43964481E-02  7.83496580E+00
  2    2    2      F    9   --   9.10180020E+01  9.70841376E+00 -4.96936074E-01  7.72689300E+00
  3    3    3      F    9   --   9.26386024E+01  9.83731340E+00 -2.98421170E-01  7.70007984E+00
  4    4    4      F    9   --   9.94247707E+01  9.65280654E+00 -2.07782155E-02  7.72771605E+00
  5    5    5      F    9   --   1.02749612E+02  9.83835179E+00  4.42892089E-02  7.64693823E+00
  6    6    6      F    9   --   9.71905147E+01  9.64242447E+00  8.80145500E-02  7.64619382E+00
  7    7    7      F    9   --   8.99181639E+01  9.74366664E+00  7.27286764E-02  7.70975063E+00
  8    8    8      F    9   --   9.07799751E+01  9.77309286E+00  1.09967216E-01  7.73477290E+00
  9    9    9      F    9   --   1.26452121E+02  9.80702735E+00  1.42755166E-01  7.81539338E+00
  10   10   10     F    9   --   9.82443695E+01  9.64552167E+00  1.10482682E-01  7.67176307E+00
  11   11   11     F    9   --   1.13691824E+02  9.82186053E+00  4.78268221E-01  7.81790849E+00
  12   12   12     F    9   --   1.02713998E+02  9.82864721E+00 -1.04850839E-01  7.63820385E+00
  13   13   13     F    9   --   9.17025260E+01  9.63708672E+00  1.14356466E+00  7.70886261E+00
  14   14   14     F    9   --   1.00361302E+02  9.72522609E+00 -2.89255993E-02  7.66367365E+00
  15   15   15     F    9   --   1.20187270E+02  9.84580515E+00 -1.10626533E-01  7.82086580E+00
  16   16   16     F    9   --   9.51814410E+01  9.67335440E+00 -5.67608324E-02  7.71518621E+00
  17   17   17     F    9   --   9.96847561E+01  9.65574446E+00 -5.21997671E-02  7.72362591E+00
  18   18   18     F    9   --   1.14754306E+02  9.56429187E+00 -3.92820622E-02  7.64851162E+00
  19   19   19     F    9   --   9.13550450E+01  9.73545783E+00  1.44602264E-03  7.74664850E+00
  20   20   20     F    9   --   1.29023129E+02  9.78618020E+00 -4.11452942E-02  7.81633441E+00
  21   21   21     F    9   --   1.11168791E+02  9.75203500E+00 -2.86887928E-01  7.65699423E+00
  22   22   22     F    9   --   1.21691113E+02  9.83288801E+00  2.44975971E-01  7.81227249E+00
  23   23   23     F    9   --   1.20313872E+02  9.68300579E+00  5.37589533E-02  7.65040203E+00
  24   24   24     F    9   --   1.09757398E+02  9.70780281E+00  8.12433001E-02  7.66781017E+00
  25   25   25     F    9   --   9.24182485E+01  9.65237574E+00 -1.16661372E-01  7.72386235E+00
  26   26   26     F    9   --   1.39546267E+02  9.76804049E+00  4.12774690E-02  7.81342485E+00
  27   27   27     F    9   --   9.29575652E+01  9.67746961E+00  1.44002595E-01  7.72690463E+00
  28   28   28     F    9   --   9.51406148E+01  9.87808084E+00 -1.28892553E-01  7.84251007E+00
  29   29   29     F    9   --   1.22528320E+02  9.60994143E+00  1.72006771E-01  7.65803679E+00
  30   30   30     F    9   --   9.19543459E+01  9.78503423E+00 -6.40450633E-02  7.71164798E+00
  31   31   31     F    9   --   9.34783150E+01  9.73579209E+00  6.48401955E-03  7.71696263E+00
  32   32   32     F    9   --   1.11940391E+02  9.61139983E+00 -2.90848609E-02  7.65605660E+00
  33   33   33     Si   14  --   1.91140543E+01  1.03935981E+01  1.12099837E-01  7.00728709E-01
  34   34   34     Si   14  --   1.90617795E+01  1.05953924E+01 -4.22969138E-01  7.00756747E-01
  35   35   35     Sc   21  --   5.66301233E+01  1.97083895E+01 -7.40710730E-01  8.73432473E+00
  36   36   36     Sc   21  --   5.72566284E+01  1.78849827E+01  1.83537316E-02  8.73494709E+00
  37   37   37     Sc   21  --   5.46055825E+01  1.78563740E+01  3.50636121E-02  8.72858374E+00
  38   38   38     As   33  --   3.46496102E+01  2.83926491E+01 -5.41378209E-02  1.17345631E+01
  39   39   39     As   33  --   3.52904886E+01  2.84172129E+01  3.63172418E-02  1.17623968E+01
  40   40   40     As   33  --   3.53916947E+01  2.84279212E+01 -9.81805016E-02  1.17525298E+01
------------------------------------------------------------------------------------------------
  Sum                            3.66188960E+03  4.73073022E+02 -6.26650121E-12  3.10000003E+02
```

critic2 took 6.1 s, reading the grids included, with 16 threads (Intel(R) Xeon(R) Processor @ 2.80GHz).

The basins hold 310.000 of the cell's 310 valence electrons, and fill 542.64 of its 542.64 Å³. An atom's charge is the valence count that the calculation gives it, less the electrons N in its basin. Its radius is that of a sphere of the basin's volume.

| Site | Atoms | Fractional position | Valence | N | Charge (e) | Volume (Å³) | Radius (Å) |
| --- | --- | --- | --- | --- | --- | --- | --- |
| Sc1 | 1 | 0.791 0.311 0.862 | 11 | 8.734 | +2.266 | 8.39 | 1.26 |
| Sc2 | 1 | 0.547 0.733 0.140 | 11 | 8.735 | +2.265 | 8.48 | 1.27 |
| Sc3 | 1 | 0.064 0.532 0.993 | 11 | 8.729 | +2.271 | 8.09 | 1.25 |
| Si1 | 1 | 0.187 0.732 0.710 | 4 | 0.701 | +3.299 | 2.83 | 0.88 |
| Si2 | 1 | 0.206 0.333 0.270 | 4 | 0.701 | +3.299 | 2.82 | 0.88 |
| As1 | 1 | 0.291 0.039 0.980 | 15 | 11.735 | +3.265 | 5.13 | 1.07 |
| As2 | 1 | 0.775 0.241 0.597 | 15 | 11.762 | +3.238 | 5.23 | 1.08 |
| As3 | 1 | 0.894 0.841 0.369 | 15 | 11.752 | +3.248 | 5.24 | 1.08 |
| F1 | 1 | 0.270 0.685 0.831 | 7 | 7.835 | -0.835 | 14.81 | 1.52 |
| F2 | 1 | 0.880 0.356 0.016 | 7 | 7.727 | -0.727 | 13.49 | 1.48 |
| F3 | 1 | 0.016 0.229 0.699 | 7 | 7.700 | -0.700 | 13.73 | 1.49 |
| F4 | 1 | 0.992 0.475 0.830 | 7 | 7.728 | -0.728 | 14.73 | 1.52 |
| F5 | 1 | 0.043 0.986 0.316 | 7 | 7.647 | -0.647 | 15.23 | 1.54 |
| F6 | 1 | 0.097 0.131 0.097 | 7 | 7.646 | -0.646 | 14.40 | 1.51 |
| F7 | 1 | 0.136 0.147 0.882 | 7 | 7.710 | -0.710 | 13.32 | 1.47 |
| F8 | 1 | 0.447 0.439 0.923 | 7 | 7.735 | -0.735 | 13.45 | 1.48 |
| F9 | 1 | 0.270 0.881 0.684 | 7 | 7.815 | -0.815 | 18.74 | 1.65 |
| F10 | 1 | 0.045 0.927 0.988 | 7 | 7.672 | -0.672 | 14.56 | 1.51 |
| F11 | 1 | 0.889 0.310 0.298 | 7 | 7.818 | -0.818 | 16.85 | 1.59 |
| F12 | 1 | 0.515 0.952 0.867 | 7 | 7.638 | -0.638 | 15.22 | 1.54 |
| F13 | 1 | 0.536 0.303 0.737 | 7 | 7.709 | -0.709 | 13.59 | 1.48 |
| F14 | 1 | 0.040 0.179 0.485 | 7 | 7.664 | -0.664 | 14.87 | 1.53 |
| F15 | 1 | 0.863 0.731 0.727 | 7 | 7.821 | -0.821 | 17.81 | 1.62 |
| F16 | 1 | 0.236 0.747 0.291 | 7 | 7.715 | -0.715 | 14.10 | 1.50 |
| F17 | 1 | 0.772 0.561 0.159 | 7 | 7.724 | -0.724 | 14.77 | 1.52 |
| F18 | 1 | 0.575 0.926 0.425 | 7 | 7.649 | -0.649 | 17.00 | 1.60 |
| F19 | 1 | 0.255 0.665 0.072 | 7 | 7.747 | -0.747 | 13.54 | 1.48 |
| F20 | 1 | 0.272 0.439 0.354 | 7 | 7.816 | -0.816 | 19.12 | 1.66 |
| F21 | 1 | 0.513 0.264 0.524 | 7 | 7.657 | -0.657 | 16.47 | 1.58 |
| F22 | 1 | 0.406 0.196 0.262 | 7 | 7.812 | -0.812 | 18.03 | 1.63 |
| F23 | 1 | 0.778 0.682 0.391 | 7 | 7.650 | -0.650 | 17.83 | 1.62 |
| F24 | 1 | 0.016 0.835 0.494 | 7 | 7.668 | -0.668 | 16.26 | 1.57 |
| F25 | 1 | 0.786 0.698 0.980 | 7 | 7.724 | -0.724 | 13.69 | 1.48 |
| F26 | 1 | 0.352 0.628 0.615 | 7 | 7.813 | -0.813 | 20.68 | 1.70 |
| F27 | 1 | 0.797 0.836 0.223 | 7 | 7.727 | -0.727 | 13.77 | 1.49 |
| F28 | 1 | 0.267 0.402 0.142 | 7 | 7.843 | -0.843 | 14.10 | 1.50 |
| F29 | 1 | 0.852 0.408 0.574 | 7 | 7.658 | -0.658 | 18.16 | 1.63 |
| F30 | 1 | 0.457 0.937 0.082 | 7 | 7.712 | -0.712 | 13.63 | 1.48 |
| F31 | 1 | 0.553 0.158 0.968 | 7 | 7.717 | -0.717 | 13.85 | 1.49 |
| F32 | 1 | 0.699 0.079 0.644 | 7 | 7.656 | -0.656 | 16.59 | 1.58 |

For an error bar the charges were found again in r²SCAN with lighter settings: 500 eV, a 2×1×1 mesh, a grid of 60×120×144 points and no rVV10.

```
* Integrated atomic properties
# Integrable properties 1 to 4
# Id   cp   ncp   Name  Z   mult     Volume            Pop             Lap          electrons
  1    1    1      F    9   --   9.97925239E+01  9.84334503E+00 -1.58597797E+00  7.83280709E+00
  2    2    2      F    9   --   9.11009612E+01  9.71415022E+00  6.45592156E-01  7.72780706E+00
  3    3    3      F    9   --   9.26396472E+01  9.62179759E+00  2.87848177E-01  7.70193039E+00
  4    4    4      F    9   --   9.92122678E+01  9.64104416E+00  1.63711492E+00  7.72840763E+00
  5    5    5      F    9   --   1.02936505E+02  9.51246567E+00 -1.48965421E-01  7.64664700E+00
  6    6    6      F    9   --   9.76279756E+01  9.70538150E+00 -1.29921512E-01  7.64514635E+00
  7    7    7      F    9   --   8.98501137E+01  9.77505623E+00 -1.07187403E-01  7.71042524E+00
  8    8    8      F    9   --   9.09087737E+01  9.75524390E+00 -2.06720508E-01  7.73607023E+00
  9    9    9      F    9   --   1.26349617E+02  9.72979847E+00  3.91480191E-01  7.81362114E+00
  10   10   10     F    9   --   9.83045494E+01  9.63266194E+00 -6.10421529E-02  7.67183127E+00
  11   11   11     F    9   --   1.13691965E+02  9.82814742E+00 -8.51301866E-03  7.81587851E+00
  12   12   12     F    9   --   1.02576195E+02  9.80427939E+00 -2.18204438E-01  7.63696690E+00
  13   13   13     F    9   --   9.17687558E+01  9.69832676E+00  1.67280965E-01  7.71060966E+00
  14   14   14     F    9   --   1.00326229E+02  9.54546654E+00 -1.52608910E-01  7.66179729E+00
  15   15   15     F    9   --   1.20307014E+02  9.76748912E+00  4.51954498E-01  7.81871502E+00
  16   16   16     F    9   --   9.49818291E+01  9.80905828E+00 -3.62790132E-01  7.71688512E+00
  17   17   17     F    9   --   9.95918762E+01  9.72458772E+00  1.70135716E-01  7.72357398E+00
  18   18   18     F    9   --   1.14924419E+02  9.58601813E+00  1.95937301E-01  7.64797506E+00
  19   19   19     F    9   --   9.13984198E+01  9.66806996E+00  4.73183621E-01  7.74790761E+00
  20   20   20     F    9   --   1.28809970E+02  9.80642992E+00 -5.95872263E-02  7.81392091E+00
  21   21   21     F    9   --   1.10921117E+02  9.57911977E+00  4.82384485E-02  7.65553962E+00
  22   22   22     F    9   --   1.21587268E+02  9.71355411E+00  3.03532445E-01  7.80983303E+00
  23   23   23     F    9   --   1.21032229E+02  9.63004028E+00  1.42075366E-01  7.65073871E+00
  24   24   24     F    9   --   1.09919689E+02  9.89145995E+00 -6.20093710E-01  7.66562615E+00
  25   25   25     F    9   --   9.24760015E+01  9.90897603E+00  1.28109498E+00  7.72500777E+00
  26   26   26     F    9   --   1.38945425E+02  9.74413383E+00  3.56923190E-01  7.81039468E+00
  27   27   27     F    9   --   9.25977248E+01  9.80143036E+00 -2.49387898E-01  7.72689519E+00
  28   28   28     F    9   --   9.47438807E+01  9.80886789E+00 -3.50734265E-01  7.83935444E+00
  29   29   29     F    9   --   1.22357059E+02  9.68119949E+00  9.67922133E-01  7.65818588E+00
  30   30   30     F    9   --   9.18004708E+01  9.58250894E+00  2.80400198E-01  7.71234512E+00
  31   31   31     F    9   --   9.32332299E+01  9.70378175E+00  6.30655907E-02  7.71814227E+00
  32   32   32     F    9   --   1.12346022E+02  9.58179380E+00  9.73928119E-02  7.65650576E+00
  33   33   33     Si   14  --   1.93651641E+01  1.05659557E+01 -4.50947823E-01  7.09822782E-01
  34   34   34     Si   14  --   1.93213926E+01  1.09692318E+01  2.04984581E-01  7.09759767E-01
  35   35   35     Sc   21  --   5.66442372E+01  1.79508765E+01  4.74258788E-02  8.73137963E+00
  36   36   36     Sc   21  --   5.74036387E+01  2.19662605E+01 -1.41689595E+00  8.73341618E+00
  37   37   37     Sc   21  --   5.47110555E+01  2.11749784E+01 -2.31223625E+00  8.72627814E+00
  38   38   38     As   33  --   3.46001412E+01  2.82100835E+01 -7.37915274E-02  1.17346496E+01
  39   39   39     As   33  --   3.52173005E+01  2.86212700E+01 -1.05153380E+00  1.17630112E+01
  40   40   40     As   33  --   3.53775899E+01  2.95112400E+01  1.34273292E+00  1.17539935E+01
  41    --   --    ??   --  --   1.89355120E-01  1.92936762E-04  1.08238287E-02  1.92586363E-04
------------------------------------------------------------------------------------------------
  Sum                            3.66188960E+03  4.79765774E+02  2.36512893E-12  3.09999995E+02
```

critic2 took 2.6 s, reading the grids included, with 16 threads (AMD EPYC).

Then they were found with those settings in the hybrid HSE06.

```
       N       E                     dE             d eps       ncg     rms          rms(c)
DAV:   1    -0.285430358173E+03   -0.28543E+03   -0.53380E+00  1144   0.171E+01    0.429E+00
DAV:   2    -0.285480766299E+03   -0.50408E-01   -0.45805E-01  1224   0.509E+00    0.330E+00
DAV:   3    -0.285470615470E+03    0.10151E-01   -0.38849E-02  1392   0.114E+00    0.248E+00
DAV:   4    -0.285464845520E+03    0.57700E-02   -0.22405E-03   624   0.430E-01    0.184E+00
DAV:   5    -0.285461862236E+03    0.29833E-02   -0.37937E-03   776   0.367E-01    0.136E+00
DAV:   6    -0.285460257356E+03    0.16049E-02   -0.73742E-04   472   0.278E-01    0.100E+00
DAV:   7    -0.285459390211E+03    0.86714E-03   -0.75362E-04   416   0.279E-01    0.744E-01
DAV:   8    -0.285458943222E+03    0.44699E-03   -0.67051E-04   448   0.269E-01    0.547E-01
DAV:   9    -0.285458728486E+03    0.21474E-03   -0.67070E-04   400   0.256E-01    0.402E-01
DAV:  10    -0.285458632952E+03    0.95534E-04   -0.56362E-04   400   0.253E-01    0.293E-01
DAV:  11    -0.285458599626E+03    0.33327E-04   -0.49798E-04   400   0.219E-01    0.214E-01
DAV:  12    -0.285458593770E+03    0.58553E-05   -0.38727E-04   400   0.214E-01    0.155E-01
DAV:  13    -0.285458600036E+03   -0.62653E-05   -0.31358E-04   400   0.174E-01    0.113E-01
DAV:  14    -0.285458609682E+03   -0.96468E-05   -0.23442E-04   400   0.167E-01
   1 F= -.28545861E+03 E0= -.28545861E+03  d E =-.160861E-24
```

```
* Integrated atomic properties
# Integrable properties 1 to 4
# Id   cp   ncp   Name  Z   mult     Volume            Pop             Lap          electrons
  1    1    1      F    9   --   9.96901646E+01  9.84219655E+00 -1.52317869E+00  7.83138972E+00
  2    2    2      F    9   --   9.13227727E+01  9.73326983E+00  5.80720972E-01  7.74686494E+00
  3    3    3      F    9   --   9.27366417E+01  9.63545205E+00  2.71565444E-01  7.71564637E+00
  4    4    4      F    9   --   9.94768324E+01  9.66066034E+00  1.54461712E+00  7.74781184E+00
  5    5    5      F    9   --   1.02988630E+02  9.52078250E+00 -1.52253001E-01  7.65550886E+00
  6    6    6      F    9   --   9.77187545E+01  9.71335799E+00 -1.21062886E-01  7.65370000E+00
  7    7    7      F    9   --   8.99588961E+01  9.78428702E+00 -7.53622874E-02  7.72006890E+00
  8    8    8      F    9   --   9.10860454E+01  9.77323094E+00 -2.68234887E-01  7.75392681E+00
  9    9    9      F    9   --   1.26374368E+02  9.72742894E+00  4.08216746E-01  7.81111321E+00
  10   10   10     F    9   --   9.84273218E+01  9.64073785E+00 -5.48254953E-02  7.68042921E+00
  11   11   11     F    9   --   1.13627181E+02  9.82567161E+00 -6.12843947E-02  7.81316909E+00
  12   12   12     F    9   --   1.02771512E+02  9.81268754E+00 -2.22435830E-01  7.64599007E+00
  13   13   13     F    9   --   9.18836030E+01  9.71121360E+00  1.69575224E-01  7.72349528E+00
  14   14   14     F    9   --   1.00427440E+02  9.55351168E+00 -9.66226152E-02  7.67013513E+00
  15   15   15     F    9   --   1.20214905E+02  9.76509513E+00  4.17522371E-01  7.81589314E+00
  16   16   16     F    9   --   9.50959462E+01  9.82121535E+00 -4.50326979E-01  7.72926539E+00
  17   17   17     F    9   --   9.99024372E+01  9.74423279E+00  1.06125400E-01  7.74316887E+00
  18   18   18     F    9   --   1.15261635E+02  9.59479251E+00  1.74010627E-01  7.65727833E+00
  19   19   19     F    9   --   9.15692958E+01  9.68511418E+00  4.50903288E-01  7.76495068E+00
  20   20   20     F    9   --   1.28788222E+02  9.80399519E+00 -7.73708840E-02  7.81105511E+00
  21   21   21     F    9   --   1.10838428E+02  9.58733260E+00  5.13939599E-02  7.66395245E+00
  22   22   22     F    9   --   1.21656882E+02  9.71130018E+00  3.21554465E-01  7.80747489E+00
  23   23   23     F    9   --   1.21191853E+02  9.63876783E+00  2.26857170E-01  7.65962055E+00
  24   24   24     F    9   --   1.09985513E+02  9.89922604E+00 -5.28009296E-01  7.67386344E+00
  25   25   25     F    9   --   9.27232056E+01  9.92816997E+00  1.18387454E+00  7.74423997E+00
  26   26   26     F    9   --   1.39027370E+02  9.74214061E+00  3.55692931E-01  7.80780658E+00
  27   27   27     F    9   --   9.27249837E+01  9.81336451E+00 -4.21715667E-01  7.73915966E+00
  28   28   28     F    9   --   9.46383399E+01  9.80768270E+00 -3.16621252E-01  7.83798461E+00
  29   29   29     F    9   --   1.22509707E+02  9.69004256E+00  9.86084820E-01  7.66694550E+00
  30   30   30     F    9   --   9.19143550E+01  9.59238886E+00  2.39051977E-01  7.72259910E+00
  31   31   31     F    9   --   9.33614209E+01  9.71348568E+00  6.51529570E-02  7.72820652E+00
  32   32   32     F    9   --   1.12443482E+02  9.59032719E+00  1.34361981E-01  7.66540115E+00
  33   33   33     Si   14  --   1.94459681E+01  1.05758456E+01 -4.40513138E-01  7.19280222E-01
  34   34   34     Si   14  --   1.94045405E+01  1.09791090E+01  1.94646799E-01  7.19229521E-01
  35   35   35     Sc   21  --   5.60664084E+01  1.78984570E+01  5.04879780E-02  8.67931071E+00
  36   36   36     Sc   21  --   5.67886905E+01  2.19153292E+01 -1.24594338E+00  8.68264565E+00
  37   37   37     Sc   21  --   5.42036476E+01  2.11234719E+01 -2.08817873E+00  8.67484213E+00
  38   38   38     As   33  --   3.40558490E+01  2.81683457E+01 -9.29071945E-02  1.16912260E+01
  39   39   39     As   33  --   3.46156395E+01  2.85768836E+01 -1.05908724E+00  1.17167952E+01
  40   40   40     As   33  --   3.47783399E+01  2.94673660E+01  1.35313168E+00  1.17083647E+01
  41    --   --    ??   --  --   1.92372427E-01  1.86222462E-04  1.03853940E-02  1.85929379E-04
------------------------------------------------------------------------------------------------
  Sum                            3.66188960E+03  4.79768157E+02 -9.58584080E-12  3.09999995E+02
```

The error bar is the root of the sum of the squares of the two changes in each element's mean. It covers the settings and the choice between these two functionals, and not the choice of how to divide space.

| Element | First run (e) | Lighter settings (e) | HSE06 (e) | ± |
| --- | --- | --- | --- | --- |
| Sc | +2.267 | +2.270 | +2.321 | 0.052 |
| Si | +3.299 | +3.290 | +3.281 | 0.013 |
| As | +3.250 | +3.249 | +3.295 | 0.045 |
| F | -0.723 | -0.723 | -0.732 | 0.008 |

Hirshfeld's rule divides space otherwise. It shares the density at each point among the atoms in proportion to their free, neutral densities, and usually gives smaller charges. Here it was applied to the smooth valence density of the first run.

```
* Integrated atomic properties
# Integrable properties 1 to 4
# Id   cp   ncp   Name  Z   mult     Volume            Pop             Lap          electrons
  1    1    1      F    9   --   6.55042149E+01  9.05465456E+00 -2.52813061E+00  7.10044438E+00
  2    2    2      F    9   --   6.34501643E+01  9.21858821E+00 -2.04867695E+00  7.23731006E+00
  3    3    3      F    9   --   6.72019870E+01  9.29754121E+00 -2.12290269E+00  7.16981284E+00
  4    4    4      F    9   --   6.57104046E+01  9.14849150E+00 -2.11787669E+00  7.22358571E+00
  5    5    5      F    9   --   7.89494031E+01  9.34776830E+00 -1.72447050E+00  7.17165884E+00
  6    6    6      F    9   --   7.42817466E+01  9.13610206E+00 -1.81359319E+00  7.15502951E+00
  7    7    7      F    9   --   6.28824013E+01  9.16537679E+00 -2.26304518E+00  7.14394880E+00
  8    8    8      F    9   --   6.01944186E+01  9.26354237E+00 -2.19725132E+00  7.22543652E+00
  9    9    9      F    9   --   8.79946834E+01  9.13700000E+00 -2.09223244E+00  7.13467153E+00
  10   10   10     F    9   --   7.17396830E+01  9.12009013E+00 -1.88879093E+00  7.16133533E+00
  11   11   11     F    9   --   7.91568439E+01  9.14222360E+00 -2.16248953E+00  7.12768051E+00
  12   12   12     F    9   --   7.84817386E+01  9.33369561E+00 -1.74774795E+00  7.15853511E+00
  13   13   13     F    9   --   6.44197407E+01  9.08566748E+00 -2.18548461E+00  7.16675004E+00
  14   14   14     F    9   --   7.68257896E+01  9.21639819E+00 -1.81617772E+00  7.16997040E+00
  15   15   15     F    9   --   8.13085917E+01  9.16452049E+00 -2.19118024E+00  7.12919463E+00
  16   16   16     F    9   --   6.54296303E+01  9.11927297E+00 -2.24842441E+00  7.16993099E+00
  17   17   17     F    9   --   6.69500385E+01  9.16080688E+00 -2.06929722E+00  7.22889182E+00
  18   18   18     F    9   --   8.88174441E+01  9.07315836E+00 -1.69358578E+00  7.17293566E+00
  19   19   19     F    9   --   6.03955959E+01  9.21606213E+00 -2.20843981E+00  7.22748652E+00
  20   20   20     F    9   --   9.01913473E+01  9.10793270E+00 -2.12660988E+00  7.12738487E+00
  21   21   21     F    9   --   8.41667666E+01  9.25566915E+00 -1.71080897E+00  7.17633035E+00
  22   22   22     F    9   --   8.69459439E+01  9.16347464E+00 -2.09627148E+00  7.13227281E+00
  23   23   23     F    9   --   9.01273701E+01  9.18449680E+00 -1.75144039E+00  7.16709492E+00
  24   24   24     F    9   --   8.04931908E+01  9.19252728E+00 -1.82056712E+00  7.16813019E+00
  25   25   25     F    9   --   6.40798222E+01  9.15719702E+00 -2.07718961E+00  7.22890669E+00
  26   26   26     F    9   --   9.62211723E+01  9.09518748E+00 -2.10622025E+00  7.13001148E+00
  27   27   27     F    9   --   6.36143887E+01  9.11217191E+00 -2.26148658E+00  7.17047564E+00
  28   28   28     F    9   --   6.11438509E+01  9.14085477E+00 -2.62676484E+00  7.09655749E+00
  29   29   29     F    9   --   9.21664254E+01  9.11891692E+00 -1.71411943E+00  7.18202228E+00
  30   30   30     F    9   --   6.45208184E+01  9.21025209E+00 -2.27231260E+00  7.14824759E+00
  31   31   31     F    9   --   6.41095566E+01  9.16126770E+00 -2.27195117E+00  7.15343353E+00
  32   32   32     F    9   --   8.58550061E+01  9.12692736E+00 -1.67959283E+00  7.18666888E+00
  33   33   33     Si   14  --   1.77739280E+02  1.31034095E+01  8.75945248E+00  3.45213633E+00
  34   34   34     Si   14  --   1.61871787E+02  1.33091447E+01  8.79791993E+00  3.45637784E+00
  35   35   35     Sc   21  --   1.80284530E+02  2.13748311E+01  7.31512692E+00  1.04031060E+01
  36   36   36     Sc   21  --   1.84364927E+02  1.95352711E+01  7.21910941E+00  1.03864019E+01
  37   37   37     Sc   21  --   1.55766253E+02  1.95396015E+01  7.32301467E+00  1.04095403E+01
  38   38   38     As   33  --   1.28499635E+02  3.09062089E+01  8.75073049E+00  1.41662992E+01
  39   39   39     As   33  --   1.44288772E+02  3.09389092E+01  8.73557215E+00  1.42020829E+01
  40   40   40     As   33  --   1.45744237E+02  3.09378094E+01  8.73420687E+00  1.41819129E+01
------------------------------------------------------------------------------------------------
  Sum                            3.66188960E+03  4.73073022E+02  3.83213461E-11  3.10000003E+02
```

critic2 took 13.7 s, reading the grids included, with 16 threads (Intel(R) Xeon(R) Processor @ 2.80GHz).

| Element | Valence | Mean N | Hirshfeld charge (e) | Bader charge (e) |
| --- | --- | --- | --- | --- |
| Sc | 11 | 10.400 | +0.600 | +2.267 |
| Si | 4 | 3.454 | +0.546 | +3.299 |
| As | 15 | 14.183 | +0.817 | +3.250 |
| F | 7 | 7.167 | -0.167 | -0.723 |

The nominal charges are oxidation states that were assumed with the composition, and not calculated, so they need not be this structure's. Against them the mean Bader charges are Sc +2.27 for +3 (76%), Si +3.30 for +4 (82%), As +3.25 for +5 (65%) and F -0.72 for -1 (72%).

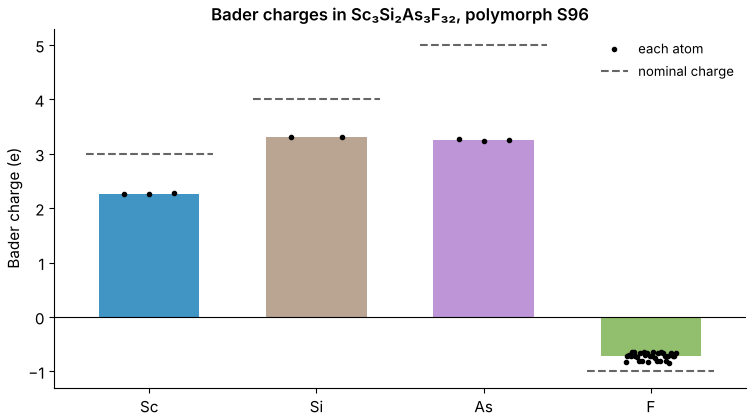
The Bader charge of each atom (dots) and each element's mean (bars), with the assumed nominal charges (dashed).

Neighbours are pairs with no third atom in the sphere that they span, and within 1.2 times either atom's nearest distance, with each distance scaled by the two covalent radii. A contact with under a fifth of the density of the densest one between the same elements is left out, as is one whose line dips twice. Along each pair's straight line the density of all electrons was interpolated, and its least value found. That lies close to the bond critical point of an unbent bond. It is low where closed shells touch, and higher where electrons are shared. Its place divides the distance into two radii.

| Pair | Distance (Å) | In the cell | Least density (e/Å³) | First radius (Å) | Second radius (Å) |
| --- | --- | --- | --- | --- | --- |
| Si1–F26 | 1.554 | 1 | 1.178 | 0.65 | 0.90 |
| Si2–F22 | 1.554 | 1 | 1.178 | 0.65 | 0.90 |
| Si1–F9 | 1.555 | 1 | 1.174 | 0.65 | 0.90 |
| Si2–F20 | 1.555 | 1 | 1.174 | 0.65 | 0.90 |
| Si2–F11 | 1.556 | 1 | 1.172 | 0.65 | 0.90 |
| Si1–F15 | 1.560 | 1 | 1.153 | 0.66 | 0.90 |
| Si1–F1 | 1.594 | 1 | 1.032 | 0.67 | 0.92 |
| Si2–F28 | 1.596 | 1 | 1.020 | 0.67 | 0.93 |
| As2–F21 | 1.691 | 1 | 1.264 | 0.81 | 0.88 |
| As3–F18 | 1.693 | 1 | 1.261 | 0.81 | 0.88 |
| As1–F12 | 1.695 | 1 | 1.262 | 0.81 | 0.88 |
| As3–F24 | 1.697 | 1 | 1.243 | 0.81 | 0.88 |
| As1–F6 | 1.698 | 1 | 1.251 | 0.82 | 0.88 |
| As3–F5 | 1.700 | 1 | 1.244 | 0.82 | 0.88 |
| As2–F14 | 1.702 | 1 | 1.229 | 0.82 | 0.89 |
| As1–F10 | 1.705 | 1 | 1.224 | 0.80 | 0.90 |
| As3–F23 | 1.707 | 1 | 1.225 | 0.82 | 0.89 |
| As2–F32 | 1.709 | 1 | 1.217 | 0.82 | 0.89 |
| As2–F29 | 1.712 | 1 | 1.209 | 0.82 | 0.89 |
| As1–F7 | 1.772 | 1 | 1.011 | 0.83 | 0.94 |
| As1–F30 | 1.801 | 1 | 0.937 | 0.85 | 0.95 |
| As1–F31 | 1.812 | 1 | 0.919 | 0.85 | 0.96 |
| As2–F3 | 1.852 | 1 | 0.842 | 0.87 | 0.98 |
| As2–F13 | 1.858 | 1 | 0.832 | 0.87 | 0.98 |
| As3–F16 | 1.872 | 1 | 0.783 | 0.88 | 0.99 |
| As3–F27 | 1.873 | 1 | 0.785 | 0.90 | 0.97 |
| Sc2–F17 | 1.938 | 1 | 0.676 | 0.99 | 0.95 |
| Sc1–F4 | 1.958 | 1 | 0.638 | 1.00 | 0.96 |
| Sc2–F19 | 1.971 | 1 | 0.592 | 1.01 | 0.97 |
| Sc2–F25 | 1.994 | 1 | 0.577 | 1.02 | 0.98 |
| Sc1–F8 | 1.995 | 1 | 0.555 | 1.02 | 0.98 |
| Sc3–F8 | 2.001 | 1 | 0.542 | 1.02 | 0.98 |
| Sc3–F2 | 2.012 | 1 | 0.548 | 1.03 | 0.99 |
| Sc1–F2 | 2.015 | 1 | 0.547 | 1.03 | 0.99 |
| Sc3–F25 | 2.028 | 1 | 0.524 | 1.03 | 0.99 |
| Sc3–F19 | 2.038 | 1 | 0.490 | 1.04 | 1.00 |
| Sc2–F16 | 2.061 | 1 | 0.450 | 1.05 | 1.01 |
| Sc2–F27 | 2.078 | 1 | 0.434 | 1.06 | 1.02 |
| Sc1–F3 | 2.106 | 1 | 0.423 | 1.05 | 1.05 |
| Sc3–F4 | 2.118 | 1 | 0.409 | 1.06 | 1.06 |
| Sc2–F30 | 2.122 | 1 | 0.373 | 1.08 | 1.04 |
| Sc1–F13 | 2.136 | 1 | 0.390 | 1.07 | 1.07 |
| Sc3–F17 | 2.146 | 1 | 0.378 | 1.07 | 1.07 |
| Sc1–F31 | 2.181 | 1 | 0.314 | 1.11 | 1.07 |
| Sc1–F7 | 2.240 | 1 | 0.263 | 1.12 | 1.12 |
| Sc3–F28 | 2.452 | 1 | 0.141 | 1.23 | 1.23 |

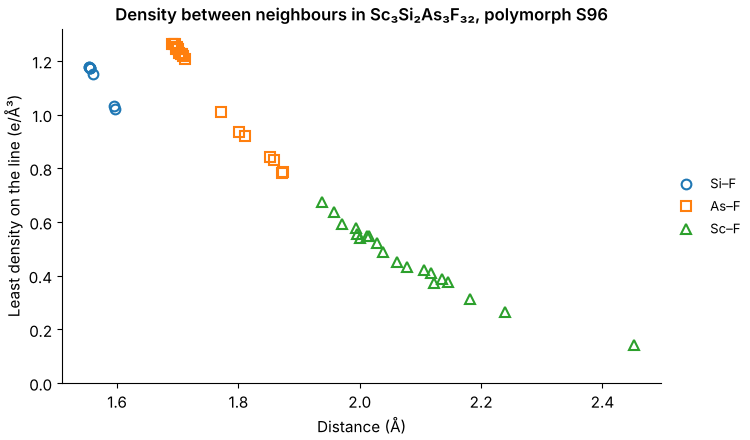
The least electron density on the straight line between each pair of neighbours, against their distance.

This is the density in e/Å³ along the densest contact of each pair of elements, against the share of the way from the first atom to the second.

| Share | Si–F, 1.55 Å | As–F, 1.69 Å | Sc–F, 1.94 Å |
| --- | --- | --- | --- |
| 0.15 | 39.1 | 72.8 | 13 |
| 0.20 | 17.1 | 34.1 | 7.66 |
| 0.25 | 7.02 | 13.9 | 5.66 |
| 0.30 | 3.04 | 5.71 | 3.63 |
| 0.35 | 1.61 | 2.68 | 2.14 |
| 0.40 | 1.21 | 1.62 | 1.26 |
| 0.45 | 1.21 | 1.29 | 0.822 |
| 0.50 | 1.43 | 1.29 | 0.678 |
| 0.55 | 1.81 | 1.48 | 0.742 |
| 0.60 | 2.39 | 1.88 | 1.01 |
| 0.65 | 3.25 | 2.52 | 1.53 |
| 0.70 | 4.52 | 3.54 | 2.44 |
| 0.75 | 6.32 | 5.12 | 3.97 |
| 0.80 | 8.65 | 7.32 | 6.42 |
| 0.85 | 11.9 | 10.1 | 9.85 |

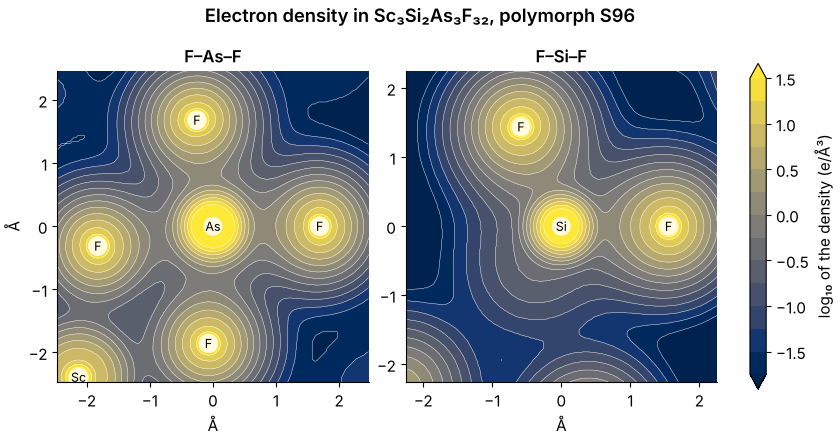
The density of all electrons in planes through F–As–F and F–Si–F, with contours a quarter of a decade apart. Atoms within 0.35 Å of a plane are labelled.

The electron localisation function, ELF, is near 1 where electrons pair, 0.5 in a uniform gas, and near 0 between closed shells. It was found from the smooth valence orbitals on a grid of 30×60×70 points, so it is only qualitative near a nucleus, and means nothing inside the cores. These are its values along the same lines.

| Share | Si–F | As–F | Sc–F |
| --- | --- | --- | --- |
| 0.25 | 0.29 | 0.37 | 0.86 |
| 0.30 | 0.48 | 0.46 | 0.84 |
| 0.35 | 0.63 | 0.56 | 0.73 |
| 0.40 | 0.73 | 0.64 | 0.47 |
| 0.45 | 0.78 | 0.68 | 0.22 |
| 0.50 | 0.81 | 0.70 | 0.16 |
| 0.55 | 0.82 | 0.72 | 0.28 |
| 0.60 | 0.83 | 0.76 | 0.53 |
| 0.65 | 0.81 | 0.78 | 0.74 |
| 0.70 | 0.78 | 0.76 | 0.82 |
| 0.75 | 0.72 | 0.72 | 0.82 |

| Pair | Mean ELF where the density is least |
| --- | --- |
| Si–F | 0.75 |
| As–F | 0.64 |
| Sc–F | 0.11 |

Only the outer shell of Si counts in this ELF, which raises it beside that element even where a bond is ionic. A high value there doesn't show covalent bonding.

Its maxima above 0.6 that lie over 0.45 Å from every nucleus mark bonding pairs, lone pairs, or the closed outer shell of an anion or a cation. One this close to a heavy atom can lie inside its core. In a void with almost no density the function is unreliable. Those over 0.5 Å beyond the nearest atom's covalent radius aren't listed. This is the highest beside each site.

| Nearest site | ELF | Fractional position | Distance (Å) | Next nearest | Its distance (Å) |
| --- | --- | --- | --- | --- | --- |
| Sc3 | 0.89 | 0.133 0.567 0.971 | 0.53 | F19 | 1.78 |
| Sc1 | 0.88 | 0.900 0.283 0.857 | 0.56 | F7 | 1.73 |
| Sc2 | 0.88 | 0.500 0.783 0.129 | 0.55 | F30 | 1.59 |
| F7 | 0.87 | 0.167 0.117 0.843 | 0.54 | As1 | 1.95 |
| F21 | 0.87 | 0.467 0.217 0.529 | 0.54 | As2 | 1.90 |
| F12 | 0.87 | 0.600 0.983 0.843 | 0.57 | As1 | 1.99 |
| F23 | 0.87 | 0.867 0.650 0.400 | 0.53 | As3 | 1.90 |
| F14 | 0.87 | 0.100 0.133 0.500 | 0.56 | As2 | 1.96 |
| F6 | 0.87 | 0.000 0.150 0.086 | 0.54 | As1 | 1.92 |
| F29 | 0.87 | 0.767 0.433 0.557 | 0.54 | As2 | 1.92 |
| F13 | 0.86 | 0.467 0.350 0.729 | 0.56 | As2 | 2.12 |
| F24 | 0.86 | 0.100 0.867 0.486 | 0.53 | As3 | 1.91 |
| F32 | 0.86 | 0.800 0.050 0.643 | 0.54 | As2 | 1.92 |
| F5 | 0.86 | 0.967 0.033 0.329 | 0.56 | As3 | 1.97 |
| F10 | 0.86 | 0.100 0.883 0.957 | 0.57 | As1 | 1.92 |
| F3 | 0.86 | 0.100 0.183 0.686 | 0.57 | As2 | 2.11 |
| F18 | 0.86 | 0.567 0.983 0.414 | 0.56 | As3 | 1.99 |
| F27 | 0.86 | 0.833 0.883 0.200 | 0.56 | As3 | 2.08 |
| F31 | 0.86 | 0.567 0.167 0.014 | 0.57 | As1 | 2.05 |
| F30 | 0.86 | 0.533 0.967 0.100 | 0.57 | As1 | 2.09 |
| F16 | 0.86 | 0.267 0.717 0.329 | 0.56 | As3 | 2.05 |
| F1 | 0.86 | 0.367 0.700 0.843 | 0.56 | Si1 | 1.95 |
| F11 | 0.86 | 0.833 0.300 0.343 | 0.54 | Si2 | 1.90 |
| F20 | 0.86 | 0.267 0.433 0.400 | 0.54 | Si2 | 1.93 |
| F22 | 0.86 | 0.433 0.167 0.300 | 0.56 | Si2 | 1.93 |
| F28 | 0.86 | 0.367 0.383 0.114 | 0.54 | Si2 | 1.89 |
| F9 | 0.86 | 0.367 0.900 0.686 | 0.53 | Si1 | 1.93 |
| F26 | 0.86 | 0.300 0.600 0.586 | 0.56 | Si1 | 1.92 |
| F15 | 0.86 | 0.800 0.700 0.757 | 0.53 | Si1 | 1.92 |
| F25 | 0.86 | 0.800 0.733 0.943 | 0.54 | Sc2 | 2.36 |
| F2 | 0.86 | 0.833 0.333 0.057 | 0.54 | F6 | 2.34 |
| F4 | 0.85 | 0.033 0.500 0.786 | 0.57 | Sc1 | 2.35 |
| F17 | 0.85 | 0.767 0.533 0.200 | 0.54 | Sc2 | 2.29 |
| F19 | 0.85 | 0.167 0.700 0.100 | 0.57 | Sc2 | 2.09 |
| F8 | 0.84 | 0.500 0.450 0.957 | 0.54 | Sc1 | 2.02 |

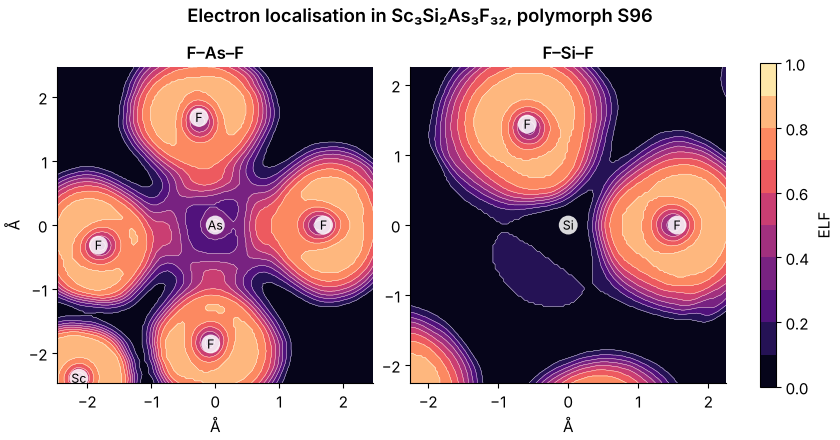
The electron localisation function of the valence electrons in planes through F–As–F and F–Si–F. Atoms within 0.35 Å of a plane are labelled, and values inside their cores mean nothing. Any specks or ragged edges where the density is low are numerical noise.

VASP averages an electron's electrostatic energy in the smooth density over a small sphere round each nucleus. Between atoms of one element, a lower energy tends to bind the core electrons more tightly. It isn't a core level, which also feels exchange and correlation, and the true shape of the atom's own shells inside its sphere. So calculated core levels can split by more or less. These are VASP's values in eV, with the atoms in order of atomic number.

```
 average (electrostatic) potential at core
       1-122.6406       2-121.5092       3-122.2098       4-121.5723       5-121.8052
       6-122.3758       7-123.0323       8-121.7170       9-121.8827      10-122.3639
      11-122.0106      12-122.3189      13-122.2163      14-121.5903      15-122.0064
      16-122.5734      17-121.5808      18-121.6925      19-121.8228      20-121.9742
      21-121.4639      22-121.9876      23-121.8291      24-121.8228      25-121.6143
      26-121.8976      27-122.5592      28-122.7837      29-121.3783      30-123.1605
      31-123.0432      32-121.3953      33 -92.1445      34 -92.2166      35-107.7871
      36-107.6931      37-107.5497      38 -44.2921      39 -43.2233      40 -43.6027
```

| Site | Energy at the core (eV) | Below the element's mean (eV) | Madelung potential of the Bader charges (V) | Of the nominal charges (V) |
| --- | --- | --- | --- | --- |
| Sc1 | -107.787 | +0.11 | -19.91 | -26.63 |
| Sc2 | -107.693 | +0.02 | -20.24 | -27.10 |
| Sc3 | -107.550 | -0.13 | -20.77 | -28.23 |
| Si1 | -92.144 | -0.04 | -34.24 | -42.45 |
| Si2 | -92.217 | +0.04 | -34.17 | -42.31 |
| As1 | -44.292 | +0.59 | -30.81 | -46.21 |
| As2 | -43.223 | -0.48 | -31.73 | -47.88 |
| As3 | -43.603 | -0.10 | -31.63 | -47.64 |
| F1 | -122.641 | +0.58 | +13.94 | +16.03 |
| F2 | -121.509 | -0.55 | +10.44 | +13.61 |
| F3 | -122.210 | +0.15 | +11.36 | +17.06 |
| F4 | -121.572 | -0.48 | +10.50 | +13.55 |
| F5 | -121.805 | -0.25 | +9.35 | +15.28 |
| F6 | -122.376 | +0.32 | +10.53 | +16.68 |
| F7 | -123.032 | +0.98 | +12.71 | +18.86 |
| F8 | -121.717 | -0.34 | +10.68 | +13.86 |
| F9 | -121.883 | -0.17 | +12.31 | +14.28 |
| F10 | -122.364 | +0.31 | +11.06 | +17.20 |
| F11 | -122.011 | -0.05 | +12.74 | +14.67 |
| F12 | -122.319 | +0.26 | +10.06 | +16.20 |
| F13 | -122.216 | +0.16 | +11.73 | +17.34 |
| F14 | -121.590 | -0.47 | +9.48 | +15.03 |
| F15 | -122.006 | -0.05 | +12.80 | +14.57 |
| F16 | -122.573 | +0.52 | +12.13 | +17.79 |
| F17 | -121.581 | -0.48 | +10.33 | +13.42 |
| F18 | -121.692 | -0.36 | +9.22 | +15.08 |
| F19 | -121.823 | -0.23 | +11.06 | +14.38 |
| F20 | -121.974 | -0.08 | +12.40 | +14.30 |
| F21 | -121.464 | -0.59 | +8.93 | +14.59 |
| F22 | -121.988 | -0.07 | +12.18 | +14.13 |
| F23 | -121.829 | -0.23 | +9.45 | +15.18 |
| F24 | -121.823 | -0.23 | +9.91 | +15.53 |
| F25 | -121.614 | -0.44 | +10.25 | +13.32 |
| F26 | -121.898 | -0.16 | +12.32 | +14.22 |
| F27 | -122.559 | +0.50 | +12.30 | +17.93 |
| F28 | -122.784 | +0.73 | +14.68 | +16.96 |
| F29 | -121.378 | -0.68 | +9.03 | +14.51 |
| F30 | -123.160 | +1.10 | +12.63 | +18.68 |
| F31 | -123.043 | +0.99 | +12.86 | +18.90 |
| F32 | -121.395 | -0.66 | +9.07 | +14.85 |

The Madelung potentials are Ewald sums over point charges at the other nuclei. A higher one binds electrons more tightly, but it leaves out the atom's own charge and the shapes of its neighbours, so it need not follow small shifts. Their energy, E = ½ Σ qV, is -11.65 eV per atom with the Bader charges and -22.39 with the nominal ones.

## Inelastic neutron scattering of polymorph S96

The phonons here are calculated in the learned interatomic potential that was used for the structure search.

A neutron that creates a phonon loses that phonon's energy, so the scattering at each momentum transfer Q maps the spectrum. For one mode of angular frequency ω and eigenvector e, the strength is |Σ b·exp(−Q·U·Q/2)·(Q·e)/√m|²·(n + 1)·ħ/(2ω). Σ runs over the primitive cell's N atoms, b is the natural element's coherent scattering length in pymatgen's table, U the atom's mean square displacement, m its mass and n the mode's occupation. The dynamical matrix is taken at Q with the atoms' positions in its phases, so e already holds the phase factor through which the atoms interfere. S(Q, E) is the sum of the strengths in an energy bin, averaged over the directions of Q, and divided by N and by the bin's width. Modes under 0.1 THz are left out.

### Polymorph S96

The phonons are the learned potential's, from a supercell of 3120 atoms. In each of 40 shells of Q, 0.25 1/Å thick, 100 vectors were drawn at random. The table gives S(Q, E) in thousandths of fm² per meV and atom, averaged over ranges of Q in 1/Å. Empty rows are skipped. Below the optical modes the scattering comes from few of the vectors, and is the least sure. Warming fills the low modes, but its thermal factor also weakens every one-phonon line, so the warm spectrum can lie under the cold one at high energies.

| Energy (meV) | 20 K, Q 0 to 2 | 20 K, Q 2 to 4 | 20 K, Q 4 to 6 | 20 K, Q 6 to 8 | 20 K, Q 8 to 10 | 300 K, Q 2 to 10 |
| --- | --- | --- | --- | --- | --- | --- |
| 0.0 to 2.6 | 14.5 | 156.9 | 341.1 | 565.9 | 692.2 | 808.1 |
| 2.6 to 5.2 | 18.4 | 150.2 | 364.2 | 545.8 | 686.0 | 469.0 |
| 5.2 to 7.8 | 11.6 | 103.4 | 247.9 | 378.0 | 493.7 | 244.7 |
| 7.8 to 10.4 | 6.5 | 71.2 | 156.8 | 244.2 | 335.8 | 157.5 |
| 10.4 to 12.9 | 4.3 | 46.5 | 105.1 | 166.6 | 225.1 | 92.1 |
| 12.9 to 15.5 | 2.2 | 25.8 | 58.7 | 95.6 | 129.7 | 50.7 |
| 15.5 to 18.1 | 1.2 | 17.4 | 37.5 | 64.0 | 87.2 | 32.8 |
| 18.1 to 20.7 | 1.5 | 14.2 | 32.2 | 57.3 | 76.6 | 29.2 |
| 20.7 to 23.3 | 0.9 | 6.9 | 16.3 | 30.3 | 40.9 | 15.3 |
| 23.3 to 25.9 | 1.4 | 12.1 | 29.6 | 50.0 | 71.3 | 24.3 |
| 25.9 to 28.5 | 1.6 | 14.9 | 37.7 | 66.7 | 89.0 | 27.3 |
| 28.5 to 31.1 | 1.4 | 13.7 | 31.9 | 56.1 | 78.3 | 19.6 |
| 31.1 to 33.6 | 3.0 | 23.0 | 53.2 | 89.5 | 114.0 | 23.0 |
| 33.6 to 36.2 | 1.6 | 10.4 | 25.1 | 40.2 | 53.7 | 11.5 |
| 36.2 to 38.8 | 0.6 | 5.2 | 13.0 | 25.1 | 32.7 | 9.5 |
| 38.8 to 41.4 | 0.6 | 4.5 | 11.1 | 19.1 | 27.5 | 6.1 |
| 41.4 to 44.0 | 1.0 | 6.8 | 15.8 | 29.2 | 40.4 | 9.3 |
| 44.0 to 46.6 | 2.6 | 13.7 | 37.3 | 61.1 | 81.8 | 13.4 |
| 46.6 to 49.2 | 3.3 | 15.1 | 43.2 | 66.1 | 87.7 | 13.0 |
| 49.2 to 51.8 | 1.5 | 7.2 | 21.1 | 34.2 | 47.8 | 8.7 |
| 51.8 to 54.4 | 0.7 | 3.9 | 10.8 | 18.3 | 26.6 | 5.9 |
| 54.4 to 56.9 | 0.7 | 3.5 | 10.2 | 15.8 | 24.7 | 5.5 |
| 56.9 to 59.5 | 0.5 | 2.2 | 7.2 | 11.1 | 16.7 | 3.6 |
| 59.5 to 62.1 | 0.5 | 3.4 | 9.3 | 14.8 | 22.3 | 4.6 |
| 62.1 to 64.7 | 0.6 | 3.2 | 9.5 | 14.7 | 23.3 | 5.2 |
| 64.7 to 67.3 | 1.0 | 3.4 | 11.6 | 16.9 | 27.3 | 6.4 |
| 67.3 to 69.9 | 0.4 | 1.6 | 4.8 | 7.4 | 11.5 | 2.4 |
| 69.9 to 72.5 | 0.5 | 2.1 | 6.3 | 9.9 | 13.9 | 3.0 |
| 72.5 to 75.1 | 0.4 | 1.9 | 5.0 | 7.2 | 12.4 | 2.9 |
| 75.1 to 77.6 | 0.4 | 1.7 | 4.7 | 7.7 | 11.6 | 2.8 |
| 77.6 to 80.2 | 0.0 | 0.0 | 0.1 | 0.2 | 0.2 | 0.1 |
| 80.2 to 82.8 | 0.1 | 0.7 | 1.2 | 2.1 | 3.3 | 0.7 |
| 82.8 to 85.4 | 0.1 | 0.6 | 1.4 | 2.7 | 4.1 | 0.8 |
| 85.4 to 88.0 | 0.6 | 1.9 | 5.3 | 8.6 | 12.1 | 1.5 |
| 88.0 to 90.6 | 0.3 | 0.9 | 2.6 | 5.1 | 6.6 | 1.1 |
| 93.2 to 95.8 | 0.5 | 2.2 | 4.5 | 9.0 | 11.9 | 1.6 |
| 95.8 to 98.4 | 0.6 | 3.5 | 7.1 | 13.7 | 17.1 | 2.4 |
| 98.4 to 100.9 | 0.8 | 2.7 | 6.2 | 11.7 | 15.1 | 1.5 |
| 100.9 to 103.5 | 0.1 | 0.9 | 1.8 | 3.4 | 4.2 | 0.7 |
| 103.5 to 106.1 | 0.0 | 0.0 | 0.0 | 0.1 | 0.1 | 0.0 |
| 116.5 to 119.1 | 0.1 | 0.8 | 1.1 | 2.7 | 2.7 | 0.4 |
| 119.1 to 121.6 | 0.1 | 0.8 | 1.0 | 2.1 | 2.0 | 0.2 |
| 121.6 to 124.2 | 0.0 | 0.1 | 0.1 | 0.2 | 0.2 | 0.0 |
| 129.4 to 132.0 | 0.1 | 1.4 | 1.6 | 4.2 | 3.4 | 0.3 |
| 132.0 to 134.6 | 0.1 | 1.5 | 1.9 | 4.2 | 4.2 | 0.5 |

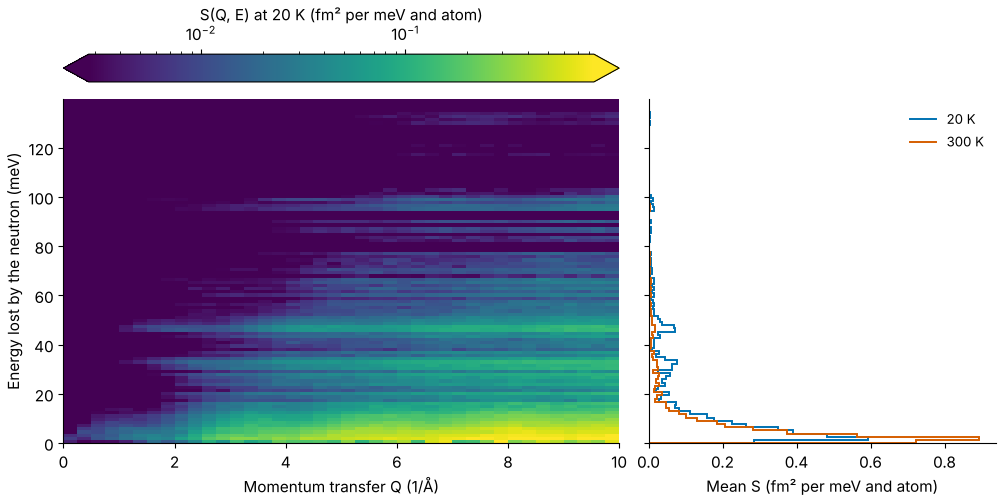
The coherent one-phonon scattering by a powder of S96 at 20 K (left, on a logarithmic scale), and its mean over Q from 2 to 10 1/Å at two temperatures (right). The speckle comes from sampling 100 vectors in each shell of Q.

These are the peaks of the mean spectrum at 20 K. A peak is a bin, 1.29 meV wide, that stands over three combined standard errors above the dip between it and any higher one. The search starts after the first bin that lies wholly above 0.1 THz, and at most the ten highest are listed. The spectrum is highest at 1.9 meV, with S = 0.5938 ±0.0118, but that bin doesn't pass this test, so the table omits it.

| Energy (meV) | THz | S (fm² per meV and atom) | Standard error of S over ten batches of directions |
| --- | --- | --- | --- |
| 20.1 | 4.85 | 0.0557 | ±0.0015 |
| 23.9 | 5.79 | 0.0449 | ±0.0012 |
| 27.8 | 6.73 | 0.0581 | ±0.0010 |
| 33.0 | 7.98 | 0.0767 | ±0.0007 |
| 36.9 | 8.92 | 0.0276 | ±0.0005 |
| 43.4 | 10.48 | 0.0306 | ±0.0004 |
| 45.9 | 11.11 | 0.0703 | ±0.0007 |
| 60.2 | 14.55 | 0.0159 | ±0.0002 |
| 62.8 | 15.18 | 0.0148 | ±0.0005 |
| 65.4 | 15.80 | 0.0160 | ±0.0003 |

### Limits

As a test, six supercells were drawn from the harmonic phonons' own distribution of displacements, with zero-point motion. This is the rms force that the harmonic constants miss in them, as a share of the whole, at the first of 100, 300 and 600 K where it passes 40%. The test's supercell is smaller than the phonons', and has harmonic constants of its own. A large share need not shift an element's mean frequency much.

| T (K) | All atoms of S96 | F | Si | Sc | As |
| --- | --- | --- | --- | --- | --- |
| 100 | 37% | 44% | 31% | 22% | 24% |
| 300 | 74% | 79% | 49% | 87% | 36% |

The bars cover the sampling alone. Incoherent scattering, absorption, scattering by several phonons and the modes' widths are left out, as is which Q and E an instrument can reach. For these phonons DFT's structure of S96 was relaxed afresh in the learned potential, which changed it by 4.8% in volume and up to 1.63 Å in an atom's place. The phonons are those of the result, which can differ from the search's structure too. With the force constants interpolated between the supercell's own wave vectors, S96 has imaginary modes down to 0.46i THz, which are left out of any sum that meets them. At q = (1/10, −1/10, 1/5) in the conventional cell's reciprocal axes, interpolation gives 0.46i THz, and a supercell that holds that wave vector gives 0.37 THz. So that mode is an artefact of the interpolation. False softness tends to overstate the atoms' thermal motion, and makes other values that hang on the lowest modes less sure. In S96 74% of the rms force at 300 K isn't harmonic, so its values at that temperature and above are rough. For F in S96 44% of the rms force isn't harmonic at 100 K, so that element's motion is rough from there. No separate long-range electric term is added to the phonons, so the splitting of longitudinal from transverse optical modes is missing at Γ and rough near it.

## Powder patterns and thermal motion of polymorph S96

DFT here is VASP in r²SCAN+rVV10.

The phonons here are calculated in the learned interatomic potential that was used for the structure search.

A powder pattern is how a laboratory would recognise the phase. The lines' places follow from the cell by Bragg's law, λ = 2d sin θ, and their strengths from the structure factor F = Σ f·exp(−2π² g·U·g)·exp(2πi g·r), summed over the atoms. Here g is the reciprocal vector of length 1/d, r an atom's place, U its tensor of mean square displacements, and f its scattering strength. For X-rays f starts at the atomic number and falls with sin θ/λ, and for neutrons it's a fixed length, which doesn't grow with the atomic number. Both come from standard tables for neutral, natural atoms. The wavelength is set to λ = 1.5406 Å (copper Kα₁) throughout.

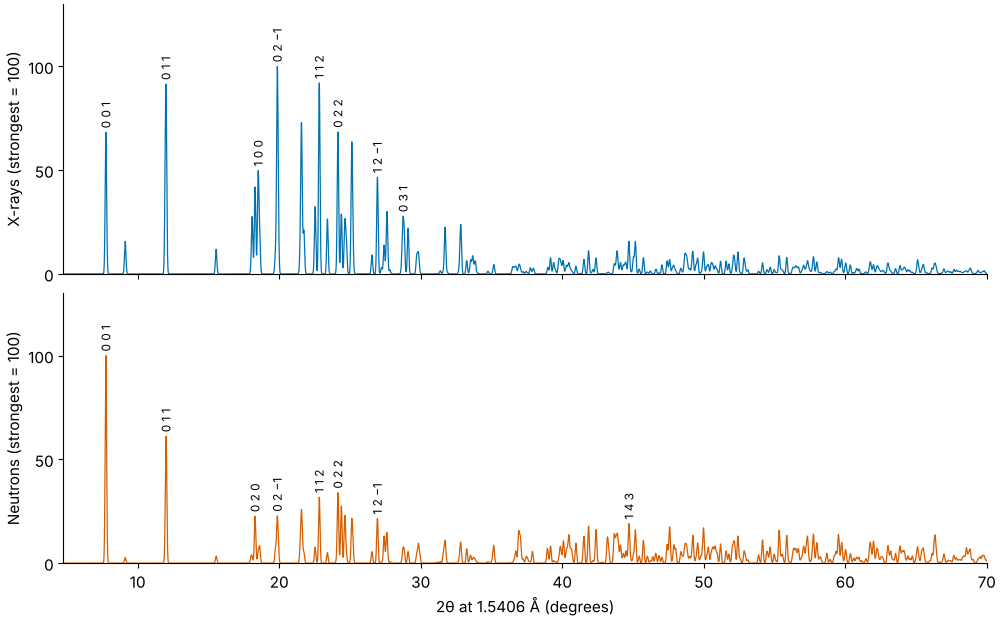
The calculated powder pattern of S96, for X-rays (top) and neutrons (bottom). Lines are given a full width of 0.12°, and some strong peaks are labelled, in the conventional cell of S96, by the reflection that adds the most at their top.

### Polymorph S96

DFT's static cell, in P1, has a = 4.915, b = 9.751 and c = 11.623 Å, with α = 89.0°, β = 78.6° and γ = 83.6°. No thermal expansion could be calculated for it, so that cell is used, and a warm sample's lines would shift.

#### Thermal motion

An atom of mass m has U = Σ E·e·e*/(m·ω²), averaged over the mesh's wave vectors and summed over the branches, where E is a mode's energy with its zero-point part and e the atom's part of its eigenvector. These come from the learned potential's harmonic phonons, on a mesh of 12×6×6. A finite mesh misses a little of the longest waves' motion. At 300 K the distinct sites have the following, in Å², with B = 8π²U for the mean.

| Element and Wyckoff letter | x | y | z | Least U | Middle | Greatest | Mean U | B |
| --- | --- | --- | --- | --- | --- | --- | --- | --- |
| F a | 0.8987 | 0.3147 | 0.8312 | 0.0429 | 0.0737 | 0.1274 | 0.0814 | 6.42 |
| F a | 0.1045 | 0.6441 | 0.0157 | 0.0156 | 0.0190 | 0.0460 | 0.0269 | 2.12 |
| F a | 0.2850 | 0.7714 | 0.6989 | 0.0185 | 0.0243 | 0.1654 | 0.0694 | 5.48 |
| F a | 0.1788 | 0.5249 | 0.8296 | 0.0142 | 0.0285 | 0.0475 | 0.0301 | 2.38 |
| F a | 0.6415 | 0.0142 | 0.3157 | 0.0191 | 0.0437 | 0.0745 | 0.0458 | 3.61 |
| F a | 0.8053 | 0.8693 | 0.0973 | 0.0203 | 0.0313 | 0.1223 | 0.0580 | 4.58 |
| F a | 0.9819 | 0.8528 | 0.8825 | 0.0157 | 0.0277 | 0.0368 | 0.0267 | 2.11 |
| F a | 0.6298 | 0.5611 | 0.9230 | 0.0116 | 0.0245 | 0.0641 | 0.0334 | 2.64 |
| F a | 0.0456 | 0.1193 | 0.6841 | 0.0582 | 0.1178 | 0.1882 | 0.1214 | 9.59 |
| F a | 0.9669 | 0.0733 | 0.9884 | 0.0146 | 0.0347 | 0.1391 | 0.0628 | 4.96 |
| F a | 0.8126 | 0.6898 | 0.2982 | 0.0399 | 0.0702 | 0.2566 | 0.1222 | 9.65 |
| F a | 0.6179 | 0.0480 | 0.8674 | 0.0183 | 0.0472 | 0.0842 | 0.0499 | 3.94 |
| F a | 0.7271 | 0.6968 | 0.7368 | 0.0184 | 0.0284 | 0.1665 | 0.0711 | 5.61 |
| F a | 0.4757 | 0.8207 | 0.4846 | 0.0203 | 0.0697 | 0.1525 | 0.0809 | 6.39 |
| F a | 0.4100 | 0.2687 | 0.7267 | 0.0514 | 0.1108 | 0.2448 | 0.1357 | 10.71 |
| F a | 0.4724 | 0.2526 | 0.2915 | 0.0188 | 0.0315 | 0.0651 | 0.0385 | 3.04 |
| F a | 0.0697 | 0.4395 | 0.1588 | 0.0124 | 0.0277 | 0.0440 | 0.0280 | 2.21 |
| F a | 0.0000 | 0.0735 | 0.4251 | 0.0225 | 0.0485 | 0.0822 | 0.0511 | 4.03 |
| F a | 0.6727 | 0.3351 | 0.0719 | 0.0112 | 0.0261 | 0.0451 | 0.0275 | 2.17 |
| F a | 0.3743 | 0.5612 | 0.3538 | 0.0430 | 0.0673 | 0.1775 | 0.0959 | 7.57 |
| F a | 0.9633 | 0.7355 | 0.5237 | 0.0201 | 0.0640 | 0.2899 | 0.1247 | 9.84 |
| F a | 0.3326 | 0.8035 | 0.2618 | 0.0275 | 0.0551 | 0.1150 | 0.0658 | 5.20 |
| F a | 0.8312 | 0.3183 | 0.3907 | 0.0285 | 0.0495 | 0.0617 | 0.0466 | 3.68 |
| F a | 0.4899 | 0.1648 | 0.4938 | 0.0206 | 0.0428 | 0.0873 | 0.0503 | 3.97 |
| F a | 0.2341 | 0.3017 | 0.9796 | 0.0183 | 0.0265 | 0.0405 | 0.0284 | 2.25 |
| F a | 0.0335 | 0.3723 | 0.6148 | 0.0405 | 0.0866 | 0.4200 | 0.1823 | 14.40 |
| F a | 0.9802 | 0.1643 | 0.2232 | 0.0143 | 0.0351 | 0.0421 | 0.0305 | 2.41 |
| F a | 0.5911 | 0.5980 | 0.1424 | 0.0240 | 0.0455 | 0.0515 | 0.0403 | 3.18 |
| F a | 0.5741 | 0.5923 | 0.5735 | 0.0379 | 0.0540 | 0.2108 | 0.1009 | 7.97 |
| F a | 0.4609 | 0.0626 | 0.0817 | 0.0140 | 0.0243 | 0.0477 | 0.0286 | 2.26 |
| F a | 0.4787 | 0.8418 | 0.9682 | 0.0138 | 0.0232 | 0.0940 | 0.0437 | 3.45 |
| F a | 0.6570 | 0.9211 | 0.6437 | 0.0377 | 0.0528 | 0.3763 | 0.1556 | 12.29 |
| Si a | 0.1024 | 0.2681 | 0.7105 | 0.0400 | 0.0556 | 0.1294 | 0.0750 | 5.92 |
| Si a | 0.5246 | 0.6673 | 0.2698 | 0.0292 | 0.0466 | 0.0639 | 0.0466 | 3.68 |
| Sc a | 0.3468 | 0.6894 | 0.8618 | 0.0110 | 0.0121 | 0.0206 | 0.0146 | 1.15 |
| Sc a | 0.3126 | 0.2673 | 0.1401 | 0.0105 | 0.0117 | 0.0237 | 0.0153 | 1.21 |
| Sc a | 0.9428 | 0.4682 | 0.9928 | 0.0104 | 0.0116 | 0.0771 | 0.0330 | 2.61 |
| As a | 0.7291 | 0.9612 | 0.9801 | 0.0122 | 0.0143 | 0.0316 | 0.0194 | 1.53 |
| As a | 0.6282 | 0.7590 | 0.5971 | 0.0173 | 0.0376 | 0.0496 | 0.0348 | 2.75 |
| As a | 0.7371 | 0.1590 | 0.3689 | 0.0183 | 0.0196 | 0.0367 | 0.0249 | 1.96 |

| T (K) | Mean U of F | Mean U of Si | Mean U of Sc | Mean U of As |
| --- | --- | --- | --- | --- |
| 0 | 0.0065 | 0.0047 | 0.0023 | 0.0021 |
| 100 | 0.0238 | 0.0210 | 0.0076 | 0.0091 |
| 200 | 0.0454 | 0.0408 | 0.0142 | 0.0177 |
| 300 | 0.0673 | 0.0608 | 0.0210 | 0.0263 |
| 400 | 0.0894 | 0.0808 | 0.0278 | 0.0350 |
| 600 | 0.1337 | 0.1210 | 0.0415 | 0.0524 |
| 900 | 0.2002 | 0.1813 | 0.0621 | 0.0786 |

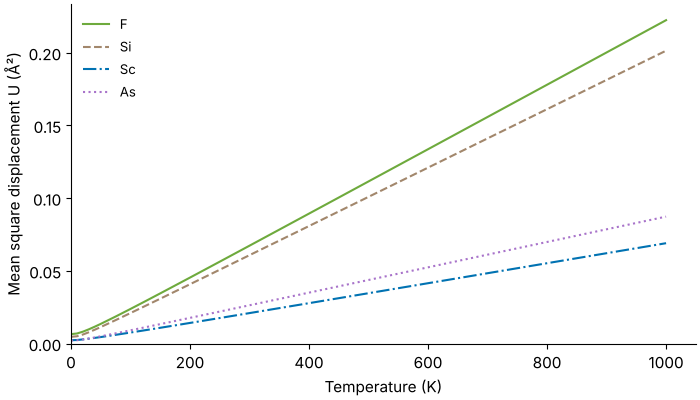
The harmonic mean square displacement along one direction in S96, averaged over directions and over each element's atoms. What remains at 0 K is zero-point motion.

#### The strongest X-ray line, worked through

For 1 1 2, d = 3.8917 Å, so 2θ = 22.83° and sin θ/λ = 0.1285 per Å. Each element's sum is over its atoms in the calculated cell of 40, and holds their phases and thermal factors.

| Element | f (electrons) | Sum, real part | Imaginary part |
| --- | --- | --- | --- |
| F | 7.90 | −1.500 | −2.332 |
| Si | 11.33 | 0.129 | −1.828 |
| Sc | 17.35 | −0.076 | −1.155 |
| As | 29.25 | −2.050 | −1.985 |

Adding f times each sum gives |F| = 137.4 electrons. The line's strength is |F|² times the number of equivalent reflections, 2, times the Lorentz and polarisation factor (1 + cos²2θ)/(sin²θ·cos θ) = 48.2. Neutrons have the same form without the factor 1 + cos²2θ.

#### Lines

From 2θ = 3.1° to 70°, 344 distinct reflections reach 1% of the strongest for X-rays or for neutrons. These are the 150 strongest. Reflections that overlap are listed apart.

| h k l | d (Å) | 2θ (°) | Equivalents | X-ray F (electrons) | X-ray strength (strongest = 100) | Neutron F (fm) | Neutron strength (strongest = 100) |
| --- | --- | --- | --- | --- | --- | --- | --- |
| 0 0 1 | 11.3927 | 7.75 | 2 | 39.4 | 74.0 | 32.4 | 100.0 |
| 0 1 0 | 9.6901 | 9.12 | 2 | 22.2 | 17.0 | 6.3 | 2.7 |
| 0 1 −1 | 7.3980 | 11.95 | 2 | 40.2 | 32.2 | 8.6 | 3.0 |
| 0 1 1 | 7.3647 | 12.01 | 2 | 63.0 | 78.6 | 38.5 | 59.4 |
| 0 0 2 | 5.6963 | 15.54 | 2 | 33.2 | 12.9 | 11.8 | 3.4 |
| 0 1 2 | 4.9009 | 18.09 | 2 | 58.8 | 29.7 | 11.6 | 2.4 |
| 0 2 0 | 4.8451 | 18.30 | 2 | 73.7 | 45.5 | 36.0 | 22.6 |
| 1 0 0 | 4.7886 | 18.51 | 2 | 79.1 | 51.1 | 17.1 | 5.0 |
| 1 0 1 | 4.7628 | 18.61 | 2 | 48.6 | 19.1 | 21.2 | 7.6 |
| 1 1 0 | 4.4945 | 19.74 | 2 | 37.1 | 9.8 | 20.9 | 6.6 |
| 0 2 −1 | 4.4660 | 19.86 | 2 | 117.9 | 98.4 | 35.2 | 18.4 |
| 0 2 1 | 4.4513 | 19.93 | 2 | 53.1 | 19.8 | 19.9 | 5.8 |
| 1 0 −1 | 4.1329 | 21.48 | 2 | 37.6 | 8.5 | 21.2 | 5.7 |
| 1 −1 0 | 4.1164 | 21.57 | 2 | 111.8 | 74.5 | 42.5 | 22.8 |
| 1 −1 1 | 4.1028 | 21.64 | 2 | 35.1 | 7.3 | 19.6 | 4.8 |
| 1 0 2 | 4.0836 | 21.75 | 2 | 60.9 | 21.7 | 19.5 | 4.7 |
| 1 1 −1 | 3.9419 | 22.54 | 2 | 80.5 | 35.2 | 25.7 | 7.7 |
| 1 1 2 | 3.8917 | 22.83 | 2 | 137.4 | 100.0 | 53.0 | 31.8 |
| 0 0 3 | 3.7976 | 23.41 | 2 | 75.7 | 28.8 | 21.6 | 5.1 |
| 0 2 2 | 3.6823 | 24.15 | 2 | 125.0 | 73.6 | 57.3 | 33.4 |
| 1 −1 2 | 3.6465 | 24.39 | 2 | 82.4 | 31.3 | 52.5 | 27.5 |
| 1 2 0 | 3.6109 | 24.64 | 2 | 76.5 | 26.4 | 47.9 | 22.4 |
| 1 2 1 | 3.5959 | 24.74 | 2 | 62.0 | 17.2 | 21.8 | 4.6 |
| 0 1 −3 | 3.5412 | 25.13 | 2 | 122.6 | 65.1 | 44.7 | 18.8 |
| 0 1 3 | 3.5303 | 25.21 | 2 | 54.2 | 12.6 | 29.0 | 7.9 |
| 1 0 −2 | 3.3541 | 26.55 | 2 | 50.8 | 9.9 | 25.6 | 5.5 |
| 1 0 3 | 3.3103 | 26.91 | 2 | 37.4 | 5.2 | 18.8 | 2.9 |
| 1 2 −1 | 3.3065 | 26.94 | 2 | 111.1 | 46.1 | 48.0 | 19.0 |
| 1 1 −2 | 3.2510 | 27.41 | 2 | 64.6 | 15.0 | 40.4 | 13.1 |
| 1 −2 0 | 3.2322 | 27.57 | 2 | 34.9 | 4.3 | 26.0 | 5.4 |
| 1 −2 1 | 3.2270 | 27.62 | 2 | 90.5 | 29.1 | 35.4 | 9.9 |
| 0 3 −1 | 3.1113 | 28.67 | 2 | 37.0 | 4.5 | 6.2 | 0.3 |
| 0 3 1 | 3.1038 | 28.74 | 2 | 85.6 | 23.9 | 29.1 | 6.2 |
| −1 1 2 | 3.0940 | 28.83 | 2 | 78.4 | 19.9 | 27.6 | 5.5 |
| 1 −1 3 | 3.0655 | 29.11 | 2 | 86.9 | 24.0 | 28.0 | 5.6 |
| −1 2 1 | 3.0039 | 29.72 | 2 | 54.5 | 9.0 | 24.6 | 4.1 |
| 1 −2 2 | 2.9915 | 29.84 | 2 | 52.4 | 8.2 | 33.3 | 7.5 |
| 1 3 0 | 2.8263 | 31.63 | 2 | 24.9 | 1.6 | 25.8 | 4.1 |
| 1 3 1 | 2.8182 | 31.73 | 2 | 95.6 | 24.1 | 38.1 | 8.8 |
| 0 1 4 | 2.7292 | 32.79 | 2 | 55.3 | 7.5 | 29.0 | 4.8 |
| 1 0 −3 | 2.7253 | 32.84 | 2 | 91.8 | 20.6 | 33.8 | 6.5 |
| 1 0 4 | 2.6923 | 33.25 | 2 | 54.1 | 7.0 | 35.4 | 7.0 |
| 1 1 −3 | 2.6699 | 33.54 | 2 | 49.5 | 5.7 | 20.6 | 2.3 |
| −1 2 2 | 2.6600 | 33.67 | 2 | 61.3 | 8.7 | 15.6 | 1.3 |
| 1 −2 3 | 2.6456 | 33.85 | 2 | 53.3 | 6.5 | 16.6 | 1.5 |
| 1 −3 0 | 2.5505 | 35.16 | 2 | 38.8 | 3.2 | 39.2 | 7.7 |
| 1 2 −3 | 2.4453 | 36.72 | 2 | 37.9 | 2.7 | 34.3 | 5.5 |
| −1 3 1 | 2.4332 | 36.91 | 2 | 33.3 | 2.1 | 49.2 | 11.1 |
| 1 3 −2 | 2.4255 | 37.03 | 2 | 7.0 | 0.1 | 42.0 | 8.0 |
| 0 4 0 | 2.4225 | 37.08 | 2 | 25.7 | 1.2 | 28.2 | 3.6 |
| 2 1 2 | 2.3726 | 37.89 | 2 | 15.9 | 0.4 | 34.6 | 5.2 |
| −1 2 3 | 2.3109 | 38.94 | 2 | 19.9 | 0.7 | 37.6 | 5.9 |
| 1 −2 4 | 2.2977 | 39.17 | 2 | 71.2 | 8.4 | 44.6 | 8.2 |
| 2 2 1 | 2.2856 | 39.39 | 2 | 59.9 | 5.9 | 16.9 | 1.2 |
| 1 4 0 | 2.2647 | 39.77 | 2 | 56.1 | 5.1 | 22.0 | 1.9 |
| 1 4 1 | 2.2600 | 39.86 | 2 | 35.6 | 2.0 | 33.6 | 4.5 |
| 2 1 −1 | 2.2493 | 40.05 | 2 | 60.3 | 5.7 | 26.5 | 2.8 |
| 2 2 0 | 2.2472 | 40.09 | 2 | 30.2 | 1.4 | 46.4 | 8.5 |
| 1 0 5 | 2.2357 | 40.31 | 2 | 40.8 | 2.6 | 31.7 | 3.9 |
| 1 1 −4 | 2.2285 | 40.44 | 2 | 44.6 | 3.1 | 43.1 | 7.2 |
| 2 1 3 | 2.2262 | 40.49 | 2 | 33.4 | 1.7 | 40.3 | 6.3 |
| 0 1 −5 | 2.2203 | 40.60 | 2 | 34.1 | 1.8 | 36.6 | 5.2 |
| 0 1 5 | 2.2158 | 40.69 | 2 | 27.4 | 1.1 | 34.4 | 4.5 |
| 1 1 5 | 2.2012 | 40.97 | 2 | 51.2 | 3.9 | 50.3 | 9.6 |
| −1 1 4 | 2.1742 | 41.50 | 2 | 39.2 | 2.2 | 38.4 | 5.5 |
| 1 4 2 | 2.1719 | 41.55 | 2 | 64.3 | 6.0 | 49.0 | 8.9 |
| 1 −1 5 | 2.1563 | 41.86 | 2 | 91.3 | 12.0 | 69.4 | 17.6 |
| 2 2 −1 | 2.1319 | 42.36 | 2 | 44.8 | 2.8 | 33.7 | 4.1 |
| 0 3 4 | 2.1315 | 42.37 | 2 | 9.1 | 0.1 | 39.6 | 5.6 |
| 2 −1 3 | 2.1305 | 42.39 | 2 | 60.0 | 5.0 | 14.6 | 0.8 |
| 1 3 4 | 2.1294 | 42.41 | 2 | 24.2 | 0.8 | 45.6 | 7.4 |
| 1 2 −4 | 2.0932 | 43.18 | 2 | 20.9 | 0.6 | 56.9 | 11.2 |
| 2 −2 1 | 2.0891 | 43.27 | 2 | 23.0 | 0.7 | 41.3 | 5.9 |
| 1 −4 0 | 2.0716 | 43.66 | 2 | 35.2 | 1.6 | 41.2 | 5.7 |
| 1 −4 1 | 2.0709 | 43.67 | 2 | 51.1 | 3.4 | 47.1 | 7.5 |
| 2 0 −2 | 2.0665 | 43.77 | 2 | 41.7 | 2.3 | 43.1 | 6.3 |
| 2 1 −2 | 2.0622 | 43.87 | 2 | 58.4 | 4.4 | 42.1 | 6.0 |
| 2 3 1 | 2.0618 | 43.88 | 2 | 71.0 | 6.5 | 36.3 | 4.4 |
| 2 −2 0 | 2.0582 | 43.96 | 2 | 30.7 | 1.2 | 41.5 | 5.8 |
| 2 −2 2 | 2.0514 | 44.11 | 2 | 68.1 | 5.9 | 50.8 | 8.6 |
| 2 0 4 | 2.0418 | 44.33 | 2 | 36.3 | 1.7 | 32.9 | 3.6 |
| 2 3 0 | 2.0338 | 44.51 | 2 | 50.0 | 3.1 | 40.8 | 5.5 |
| 1 4 3 | 2.0260 | 44.69 | 2 | 104.7 | 13.6 | 61.5 | 12.3 |
| 2 3 2 | 2.0238 | 44.74 | 2 | 64.4 | 5.1 | 53.1 | 9.2 |
| 1 −3 4 | 2.0118 | 45.03 | 2 | 82.2 | 8.2 | 34.4 | 3.8 |
| −1 2 4 | 2.0057 | 45.17 | 2 | 102.5 | 12.7 | 60.5 | 11.7 |
| −2 1 2 | 1.9822 | 45.74 | 2 | 85.2 | 8.5 | 59.0 | 10.9 |
| 2 3 −1 | 1.9475 | 46.60 | 2 | 32.9 | 1.2 | 35.8 | 3.9 |
| 0 5 0 | 1.9380 | 46.84 | 2 | 21.8 | 0.5 | 35.0 | 3.7 |
| 2 3 3 | 1.9300 | 47.05 | 2 | 65.6 | 4.7 | 30.6 | 2.8 |
| 1 0 −5 | 1.9161 | 47.41 | 2 | 78.8 | 6.7 | 54.8 | 8.8 |
| 0 5 1 | 1.9091 | 47.59 | 2 | 81.4 | 7.1 | 75.8 | 16.8 |
| 1 0 6 | 1.8980 | 47.89 | 2 | 53.3 | 3.0 | 46.3 | 6.2 |
| −1 4 2 | 1.8933 | 48.01 | 2 | 38.2 | 1.5 | 48.4 | 6.7 |
| 1 3 5 | 1.8801 | 48.37 | 2 | 52.9 | 2.9 | 42.7 | 5.2 |
| 1 5 0 | 1.8697 | 48.66 | 2 | 95.0 | 9.2 | 52.1 | 7.6 |
| 2 0 −3 | 1.8661 | 48.76 | 2 | 73.4 | 5.5 | 36.9 | 3.8 |
| 2 −3 1 | 1.8512 | 49.18 | 2 | 72.4 | 5.2 | 35.5 | 3.5 |
| 1 −1 6 | 1.8490 | 49.24 | 2 | 85.7 | 7.3 | 58.4 | 9.4 |
| 2 0 5 | 1.8419 | 49.44 | 2 | 65.3 | 4.2 | 25.3 | 1.8 |
| −2 2 2 | 1.8376 | 49.57 | 2 | 83.1 | 6.8 | 56.1 | 8.6 |
| 2 −3 2 | 1.8251 | 49.93 | 2 | 52.8 | 2.7 | 39.1 | 4.1 |
| 2 −2 4 | 1.8232 | 49.98 | 2 | 61.1 | 3.6 | 54.1 | 7.9 |
| 2 3 −2 | 1.8227 | 50.00 | 2 | 80.9 | 6.3 | 49.7 | 6.6 |
| 1 5 2 | 1.8159 | 50.20 | 2 | 62.2 | 3.7 | 35.4 | 3.3 |
| 1 2 −5 | 1.8118 | 50.32 | 2 | 70.7 | 4.7 | 53.2 | 7.5 |
| 2 3 4 | 1.8014 | 50.63 | 2 | 61.6 | 3.5 | 45.8 | 5.5 |
| 2 2 −3 | 1.7953 | 50.81 | 2 | 65.3 | 4.0 | 52.0 | 7.1 |
| 1 2 6 | 1.7912 | 50.94 | 2 | 49.5 | 2.3 | 43.1 | 4.8 |
| 2 −1 5 | 1.7832 | 51.19 | 2 | 85.5 | 6.7 | 59.8 | 9.3 |
| 0 2 −6 | 1.7706 | 51.58 | 2 | 78.9 | 5.6 | 41.7 | 4.4 |
| −2 3 1 | 1.7644 | 51.77 | 2 | 74.5 | 4.9 | 39.0 | 3.9 |
| 2 −3 3 | 1.7567 | 52.01 | 2 | 42.3 | 1.6 | 50.9 | 6.5 |
| −1 4 3 | 1.7540 | 52.10 | 2 | 87.0 | 6.6 | 45.5 | 5.2 |
| 1 −4 4 | 1.7513 | 52.19 | 2 | 75.1 | 4.9 | 53.8 | 7.2 |
| 2 4 −1 | 1.7444 | 52.41 | 2 | 85.4 | 6.3 | 63.0 | 9.9 |
| 1 −2 6 | 1.7442 | 52.42 | 2 | 78.2 | 5.3 | 35.9 | 3.2 |
| 2 4 3 | 1.7310 | 52.85 | 2 | 77.5 | 5.1 | 42.7 | 4.5 |
| 1 4 −4 | 1.7004 | 53.87 | 2 | 41.6 | 1.4 | 41.0 | 4.0 |
| −1 5 1 | 1.6928 | 54.14 | 2 | 45.8 | 1.7 | 40.9 | 4.0 |
| −2 2 3 | 1.6920 | 54.16 | 2 | 62.5 | 3.1 | 53.3 | 6.7 |
| 1 3 −5 | 1.6838 | 54.45 | 2 | 38.0 | 1.1 | 43.3 | 4.4 |
| 2 −2 5 | 1.6771 | 54.68 | 2 | 50.9 | 2.0 | 49.4 | 5.7 |
| −2 3 2 | 1.6689 | 54.98 | 2 | 54.5 | 2.3 | 43.2 | 4.3 |
| 2 −3 4 | 1.6592 | 55.33 | 2 | 106.0 | 8.6 | 75.6 | 13.0 |
| 1 1 −6 | 1.6445 | 55.86 | 2 | 107.0 | 8.5 | 76.6 | 13.2 |
| 0 0 7 | 1.6275 | 56.50 | 2 | 55.9 | 2.3 | 49.5 | 5.4 |
| −1 5 2 | 1.6228 | 56.68 | 2 | 42.7 | 1.3 | 45.7 | 4.6 |
| 2 −1 6 | 1.6123 | 57.08 | 2 | 64.8 | 3.0 | 50.9 | 5.6 |
| 1 −4 5 | 1.6057 | 57.33 | 2 | 79.0 | 4.4 | 64.3 | 8.9 |
| 3 0 0 | 1.5962 | 57.71 | 2 | 56.3 | 2.2 | 42.2 | 3.8 |
| 2 5 0 | 1.5949 | 57.76 | 2 | 94.8 | 6.2 | 69.8 | 10.4 |
| 2 5 2 | 1.5894 | 57.98 | 2 | 90.4 | 5.6 | 63.7 | 8.6 |
| 1 2 7 | 1.5718 | 58.69 | 2 | 30.9 | 0.6 | 46.2 | 4.4 |
| 2 5 −1 | 1.5525 | 59.49 | 2 | 49.0 | 1.6 | 47.1 | 4.5 |
| 0 6 2 | 1.5519 | 59.52 | 2 | 88.7 | 5.1 | 61.7 | 7.8 |
| 3 1 −1 | 1.5464 | 59.75 | 2 | 83.7 | 4.5 | 49.9 | 5.0 |
| 3 2 4 | 1.5012 | 61.74 | 2 | 84.1 | 4.2 | 58.3 | 6.5 |
| −3 1 1 | 1.4959 | 61.99 | 2 | 73.6 | 3.2 | 61.8 | 7.3 |
| −2 1 5 | 1.4745 | 62.99 | 2 | 80.3 | 3.7 | 54.0 | 5.5 |
| 3 1 −2 | 1.4698 | 63.21 | 2 | 42.6 | 1.0 | 49.2 | 4.5 |
| 3 −2 3 | 1.4627 | 63.55 | 2 | 69.3 | 2.7 | 49.3 | 4.5 |
| 3 1 5 | 1.4533 | 64.01 | 2 | 56.3 | 1.7 | 53.4 | 5.2 |
| −3 1 2 | 1.4260 | 65.39 | 2 | 54.8 | 1.6 | 51.9 | 4.8 |
| 0 0 8 | 1.4241 | 65.49 | 2 | 73.2 | 2.8 | 48.3 | 4.1 |
| 1 2 −7 | 1.4090 | 66.28 | 2 | 61.3 | 1.9 | 56.2 | 5.5 |
| 0 6 −4 | 1.4076 | 66.35 | 2 | 56.7 | 1.6 | 65.5 | 7.5 |
| 3 −3 3 | 1.3676 | 68.56 | 2 | 51.6 | 1.3 | 54.8 | 5.0 |
| 3 1 6 | 1.3652 | 68.70 | 2 | 44.6 | 0.9 | 48.5 | 3.9 |
| −3 2 2 | 1.3632 | 68.82 | 2 | 71.5 | 2.4 | 60.4 | 6.0 |

### Limits

As a test, six supercells were drawn from the harmonic phonons' own distribution of displacements, with zero-point motion. This is the rms force that the harmonic constants miss in them, as a share of the whole, at the first of 100, 300 and 600 K where it passes 40%. The test's supercell is smaller than the phonons', and has harmonic constants of its own. A large share need not shift an element's mean frequency much.

| T (K) | All atoms of S96 | F | Si | Sc | As |
| --- | --- | --- | --- | --- | --- |
| 100 | 37% | 44% | 31% | 22% | 24% |
| 300 | 74% | 79% | 49% | 87% | 36% |

Texture, absorption, anomalous scattering and diffuse scattering are left out. The peaks' angles have no error bar, since the learned potential's relaxed structure is too far from DFT's for their lines to be compared. No thermal expansion could be calculated for S96, so its cell is the static one, and a warm sample's lines would shift. For these phonons DFT's structure of S96 was relaxed afresh in the learned potential, which changed it by 4.8% in volume and up to 1.63 Å in an atom's place. Only the thermal motion and expansion come from the result, which can differ from the search's structure too. With the force constants interpolated between the supercell's own wave vectors, S96 has imaginary modes down to 0.46i THz, which are left out of any sum that meets them. At q = (1/10, −1/10, 1/5) in the conventional cell's reciprocal axes, interpolation gives 0.46i THz, and a supercell that holds that wave vector gives 0.37 THz. So that mode is an artefact of the interpolation. False softness tends to overstate the atoms' thermal motion, and makes other values that hang on the lowest modes less sure. In S96 74% of the rms force at 300 K isn't harmonic, so its values at that temperature and above are rough. For F in S96 44% of the rms force isn't harmonic at 100 K, so that element's motion is rough from there. No separate long-range electric term is added to the phonons, so the splitting of longitudinal from transverse optical modes is missing at Γ and rough near it.

## Local structure and the atoms' vibrations of polymorph S96

The phonons here are calculated in the learned interatomic potential that was used for the structure search.

Total scattering and X-ray absorption fine structure see distances between atoms, blurred by vibration. Neighbours tend to move together, so the blur is less than their separate motions would give. For two atoms joined by the unit vector d, the mean square relative displacement is σ² = d·U₁·d + d·U₂·d − 2⟨(d·u₁)(d·u₂)⟩, where U is an atom's own mean square displacement and the last term is summed over all the phonons with their phases.

### Polymorph S96

The phonons are the learned potential's, from a supercell of 3120 atoms and a mesh of 12×6×6 wave vectors. Distances are those of its static structure, with no thermal expansion.

#### Near contacts

Each row is a set of contacts that symmetry makes equal, in the first shell of its two elements. Two elements are listed if their shortest distance is within 1.25 times the larger of their nearest-neighbour distances. A shell ends at the widest gap in their distances that begins within 1.35 times the shortest. σ² is in Å². The last column is the share of the two atoms' separate motion at 300 K that their moving together removes.

| Pair | Length (Å) | In the primitive cell | σ² at 20 K | σ² at 100 K | σ² at 200 K | σ² at 300 K | σ² at 450 K | σ² at 600 K | Correlation |
| --- | --- | --- | --- | --- | --- | --- | --- | --- | --- |
| Si–F | 1.542 | 1 | 0.0015 | 0.0015 | 0.0015 | 0.0015 | 0.0016 | 0.0018 | 98% |
| Si–F | 1.544 | 1 | 0.0015 | 0.0015 | 0.0015 | 0.0015 | 0.0016 | 0.0018 | 99% |
| Si–F | 1.546 | 1 | 0.0015 | 0.0015 | 0.0015 | 0.0015 | 0.0016 | 0.0018 | 98% |
| Si–F | 1.547 | 1 | 0.0015 | 0.0015 | 0.0015 | 0.0015 | 0.0016 | 0.0018 | 99% |
| Si–F | 1.547 | 1 | 0.0015 | 0.0015 | 0.0015 | 0.0015 | 0.0016 | 0.0018 | 98% |
| Si–F | 1.549 | 1 | 0.0015 | 0.0015 | 0.0015 | 0.0015 | 0.0017 | 0.0018 | 99% |
| Si–F | 1.577 | 1 | 0.0016 | 0.0017 | 0.0018 | 0.0019 | 0.0021 | 0.0024 | 99% |
| Si–F | 1.587 | 1 | 0.0017 | 0.0017 | 0.0017 | 0.0018 | 0.0020 | 0.0023 | 98% |
| Sc–F | 1.956 | 1 | 0.0025 | 0.0026 | 0.0028 | 0.0033 | 0.0042 | 0.0052 | 87% |
| Sc–F | 1.963 | 1 | 0.0026 | 0.0026 | 0.0029 | 0.0034 | 0.0043 | 0.0054 | 88% |
| Sc–F | 1.971 | 1 | 0.0025 | 0.0026 | 0.0028 | 0.0033 | 0.0042 | 0.0052 | 86% |
| Sc–F | 1.985 | 1 | 0.0027 | 0.0028 | 0.0031 | 0.0036 | 0.0047 | 0.0059 | 91% |
| Sc–F | 1.994 | 1 | 0.0026 | 0.0027 | 0.0031 | 0.0036 | 0.0047 | 0.0059 | 85% |
| Sc–F | 2.007 | 1 | 0.0026 | 0.0027 | 0.0031 | 0.0036 | 0.0047 | 0.0059 | 84% |
| Sc–F | 2.012 | 1 | 0.0029 | 0.0030 | 0.0035 | 0.0042 | 0.0055 | 0.0070 | 87% |
| Sc–F | 2.031 | 1 | 0.0030 | 0.0031 | 0.0036 | 0.0044 | 0.0058 | 0.0074 | 93% |
| Sc–F | 2.040 | 1 | 0.0028 | 0.0029 | 0.0033 | 0.0040 | 0.0053 | 0.0067 | 83% |
| Sc–F | 2.049 | 1 | 0.0031 | 0.0032 | 0.0037 | 0.0045 | 0.0060 | 0.0077 | 93% |
| Sc–F | 2.062 | 1 | 0.0030 | 0.0032 | 0.0038 | 0.0046 | 0.0062 | 0.0079 | 83% |
| Sc–F | 2.065 | 1 | 0.0030 | 0.0032 | 0.0039 | 0.0048 | 0.0065 | 0.0083 | 88% |
| Sc–F | 2.081 | 1 | 0.0034 | 0.0036 | 0.0043 | 0.0053 | 0.0072 | 0.0092 | 93% |
| Sc–F | 2.094 | 1 | 0.0035 | 0.0037 | 0.0045 | 0.0057 | 0.0077 | 0.0100 | 92% |
| Sc–F | 2.101 | 1 | 0.0034 | 0.0036 | 0.0044 | 0.0055 | 0.0075 | 0.0097 | 84% |
| Sc–F | 2.105 | 1 | 0.0031 | 0.0033 | 0.0040 | 0.0050 | 0.0068 | 0.0087 | 82% |
| Sc–F | 2.135 | 1 | 0.0033 | 0.0036 | 0.0045 | 0.0058 | 0.0080 | 0.0103 | 80% |
| Sc–F | 2.145 | 1 | 0.0037 | 0.0041 | 0.0052 | 0.0068 | 0.0094 | 0.0122 | 80% |
| Sc–F | 2.278 | 1 | 0.0043 | 0.0058 | 0.0087 | 0.0121 | 0.0174 | 0.0228 | 58% |
| Sc–F | 2.417 | 1 | 0.0076 | 0.0164 | 0.0298 | 0.0437 | 0.0647 | 0.0859 | 49% |
| As–F | 1.674 | 1 | 0.0014 | 0.0014 | 0.0015 | 0.0015 | 0.0017 | 0.0020 | 97% |
| As–F | 1.676 | 1 | 0.0014 | 0.0015 | 0.0015 | 0.0015 | 0.0017 | 0.0020 | 96% |
| As–F | 1.677 | 1 | 0.0014 | 0.0015 | 0.0015 | 0.0015 | 0.0017 | 0.0020 | 98% |
| As–F | 1.678 | 1 | 0.0015 | 0.0015 | 0.0015 | 0.0016 | 0.0018 | 0.0021 | 97% |
| As–F | 1.679 | 1 | 0.0015 | 0.0015 | 0.0015 | 0.0016 | 0.0018 | 0.0021 | 97% |
| As–F | 1.679 | 1 | 0.0015 | 0.0015 | 0.0015 | 0.0015 | 0.0018 | 0.0020 | 98% |
| As–F | 1.682 | 1 | 0.0015 | 0.0015 | 0.0015 | 0.0016 | 0.0018 | 0.0021 | 95% |
| As–F | 1.684 | 1 | 0.0015 | 0.0015 | 0.0015 | 0.0016 | 0.0018 | 0.0021 | 97% |
| As–F | 1.688 | 1 | 0.0015 | 0.0015 | 0.0015 | 0.0016 | 0.0018 | 0.0022 | 97% |
| As–F | 1.694 | 1 | 0.0015 | 0.0015 | 0.0015 | 0.0016 | 0.0019 | 0.0022 | 98% |
| As–F | 1.694 | 1 | 0.0015 | 0.0015 | 0.0015 | 0.0016 | 0.0019 | 0.0022 | 98% |
| As–F | 1.744 | 1 | 0.0018 | 0.0018 | 0.0019 | 0.0021 | 0.0025 | 0.0031 | 94% |
| As–F | 1.784 | 1 | 0.0020 | 0.0020 | 0.0021 | 0.0024 | 0.0029 | 0.0036 | 93% |
| As–F | 1.788 | 1 | 0.0020 | 0.0020 | 0.0021 | 0.0024 | 0.0030 | 0.0037 | 92% |
| As–F | 1.826 | 1 | 0.0022 | 0.0023 | 0.0025 | 0.0029 | 0.0038 | 0.0047 | 95% |
| As–F | 1.833 | 1 | 0.0023 | 0.0023 | 0.0026 | 0.0030 | 0.0038 | 0.0048 | 94% |
| As–F | 1.851 | 1 | 0.0024 | 0.0025 | 0.0028 | 0.0033 | 0.0043 | 0.0054 | 92% |
| As–F | 1.858 | 1 | 0.0024 | 0.0025 | 0.0028 | 0.0034 | 0.0044 | 0.0055 | 92% |

Where a shell is narrow, a measurement sees its thermal σ² and the static variance of its lengths added together. By kind, and split at any gap of over 0.2 Å, these are:

| Pair | Contacts in the primitive cell | Mean length (Å) | Static variance (Å²) | Thermal σ² at 20 K (Å²) | At 300 K | Range of lengths (Å) | Range of σ² at 300 K |
| --- | --- | --- | --- | --- | --- | --- | --- |
| Si–F | 8 | 1.555 | 0.0003 | 0.0015 | 0.0016 | 1.542 to 1.587 | 0.0015 to 0.0019 |
| Sc–F | 20 | 2.075 | 0.0117 | 0.0033 | 0.0069 | 1.956 to 2.417 | 0.0033 to 0.0437 |
| As–F | 18 | 1.733 | 0.0046 | 0.0017 | 0.0020 | 1.674 to 1.858 | 0.0015 to 0.0034 |

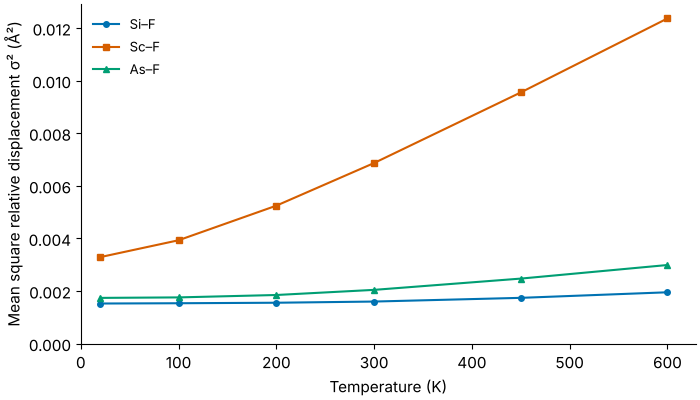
The mean σ² of each kind of near contact in S96. A stiff bond has a small value that rises slowly.

#### Pair distribution

Every pair within 13.5 Å adds a Gaussian of variance σ² at its distance. With ρᵢⱼ(r) the pairs of two elements per Å and per atom, each counted from both of its atoms, ρ the atoms per Å³ and w an element's weight, G(r) = Σ wᵢ·wⱼ·ρᵢⱼ(r)/(⟨w⟩²·r) − 4πr·ρ. Here ρ = 1/14.211. For X-rays w is taken as the atomic number, and for neutrons it is the natural element's scattering length in pymatgen's table. At 300 K, in 1/Å²:

| r (Å) | X-rays | neutrons |
| --- | --- | --- |
| 1.20 | −1.06 | −1.06 |
| 1.30 | −1.15 | −1.15 |
| 1.40 | −1.23 | −1.23 |
| 1.50 | −0.32 | −0.62 |
| 1.60 | 0.57 | −0.22 |
| 1.70 | 5.18 | 1.67 |
| 1.80 | 0.91 | −0.38 |
| 1.90 | 0.06 | −0.14 |
| 2.00 | 0.84 | 1.83 |
| 2.10 | 0.14 | 0.93 |
| 2.20 | −1.15 | −0.83 |
| 2.30 | −1.08 | −0.64 |
| 2.40 | 0.24 | 1.38 |
| 2.50 | 0.64 | 2.04 |
| 2.60 | −0.38 | 0.55 |
| 2.70 | −1.01 | −0.36 |
| 2.80 | −1.10 | −0.46 |
| 2.90 | −1.19 | −0.59 |
| 3.00 | −1.32 | −0.79 |
| 3.10 | −1.26 | −0.86 |
| 3.20 | −0.49 | −0.24 |
| 3.30 | −0.90 | −0.49 |
| 3.40 | −1.14 | −0.79 |
| 3.50 | −0.85 | −0.56 |
| 3.60 | −0.60 | −0.57 |
| 3.70 | 0.24 | −0.19 |
| 3.80 | 0.90 | 0.22 |
| 3.90 | 0.74 | 0.39 |
| 4.00 | 0.67 | 0.63 |
| 4.10 | 0.34 | 0.20 |
| 4.20 | 0.31 | 0.10 |
| 4.30 | 0.42 | 0.26 |
| 4.40 | 0.51 | 0.44 |
| 4.50 | 0.46 | 0.42 |
| 4.60 | 0.30 | 0.20 |
| 4.70 | 0.35 | 0.15 |
| 4.80 | 0.73 | 0.38 |
| 4.90 | 1.26 | 0.78 |
| 5.00 | 1.41 | 1.00 |
| 5.10 | 0.98 | 0.84 |
| 5.20 | 0.38 | 0.52 |
| 5.30 | −0.18 | 0.14 |
| 5.40 | −0.49 | −0.15 |
| 5.50 | −0.57 | −0.32 |
| 5.60 | −0.46 | −0.39 |
| 5.70 | −0.30 | −0.41 |
| 5.80 | −0.27 | −0.48 |
| 5.90 | −0.23 | −0.48 |
| 6.00 | −0.05 | −0.34 |
| 6.10 | 0.14 | −0.17 |
| 6.20 | 0.20 | −0.05 |
| 6.30 | 0.15 | 0.00 |
| 6.40 | 0.06 | 0.01 |
| 6.50 | −0.04 | −0.02 |
| 6.60 | −0.20 | −0.10 |
| 6.70 | −0.40 | −0.23 |
| 6.80 | −0.58 | −0.35 |
| 6.90 | −0.72 | −0.42 |
| 7.00 | −0.75 | −0.37 |
| 7.10 | −0.55 | −0.13 |
| 7.20 | −0.23 | 0.14 |
| 7.30 | 0.01 | 0.22 |
| 7.40 | 0.23 | 0.30 |
| 7.50 | 0.27 | 0.24 |
| 7.60 | 0.10 | 0.02 |
| 7.70 | −0.09 | −0.19 |
| 7.80 | −0.17 | −0.29 |
| 7.90 | −0.12 | −0.30 |
| 8.00 | −0.04 | −0.26 |

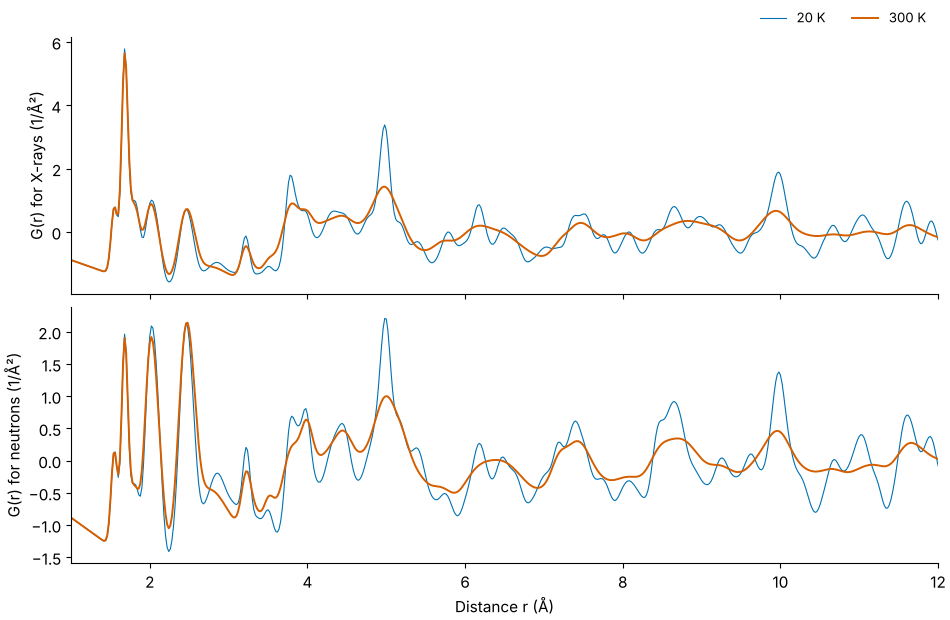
The reduced pair distribution function of S96 at 20 and 300 K, weighted for X-rays and for neutrons. The peaks' widths come from harmonic vibration alone, with no instrument's blur.

#### Kinetic energies and isotopes

An atom's kinetic energy K is half of its share of every mode's energy, and its mean force constant is its mass times its mean square angular frequency. K exceeds the classical 3kT/2 by an amount that, when hot, goes as the force constant over the mass, so among one element's sites the stiffest draws the heavy isotopes most. Modes too soft to count elsewhere are given their classical energy here. For a nominal isotope one unit heavier than the element's mean mass m, whether or not it has one, ln β = (K/kT − 3/2)/(m + 1), to first order in the mass. For the first site below at 300 K that is (51.510/25.852 − 1.5)/(19.00 + 1) = 24.63×10⁻³. Between two phases at equilibrium the difference of their 1000 ln β is the vibrational part of the fractionation, per thousand. In the heaviest elements the nucleus's size matters more.

| Element | Atoms | Nearest neighbour (Å) | K at 20 K (meV) | K at 300 K | K at 600 K | Force constant (N/m) | 1000 ln β at 300 K | At 600 K |
| --- | --- | --- | --- | --- | --- | --- | --- | --- |
| F | 1 | 1.577 | 31.842 | 51.510 | 84.838 | 232 | 24.63 | 7.04 |
| F | 1 | 2.012 | 30.676 | 47.755 | 82.283 | 145 | 17.36 | 4.57 |
| F | 1 | 1.833 | 34.162 | 50.006 | 83.530 | 184 | 21.72 | 5.78 |
| F | 1 | 1.963 | 29.445 | 47.461 | 82.148 | 141 | 16.80 | 4.44 |
| F | 1 | 1.684 | 34.982 | 52.141 | 84.972 | 233 | 25.85 | 7.17 |
| F | 1 | 1.679 | 35.733 | 52.548 | 85.216 | 241 | 26.63 | 7.41 |
| F | 1 | 1.744 | 33.882 | 50.384 | 83.833 | 195 | 22.45 | 6.07 |
| F | 1 | 1.994 | 28.028 | 47.018 | 81.945 | 135 | 15.94 | 4.25 |
| F | 1 | 1.547 | 31.405 | 52.499 | 85.624 | 261 | 26.54 | 7.80 |
| F | 1 | 1.682 | 34.716 | 52.129 | 84.985 | 234 | 25.82 | 7.18 |
| F | 1 | 1.546 | 32.326 | 52.706 | 85.742 | 265 | 26.94 | 7.92 |
| F | 1 | 1.678 | 35.323 | 52.395 | 85.133 | 238 | 26.34 | 7.33 |
| F | 1 | 1.826 | 33.839 | 49.916 | 83.487 | 183 | 21.54 | 5.74 |
| F | 1 | 1.679 | 34.500 | 52.026 | 84.935 | 232 | 25.62 | 7.14 |
| F | 1 | 1.549 | 31.680 | 52.458 | 85.581 | 260 | 26.46 | 7.76 |
| F | 1 | 1.851 | 30.643 | 48.242 | 82.575 | 154 | 18.30 | 4.85 |
| F | 1 | 1.956 | 29.660 | 47.547 | 82.198 | 143 | 16.96 | 4.49 |
| F | 1 | 1.674 | 34.249 | 52.092 | 84.993 | 234 | 25.75 | 7.19 |
| F | 1 | 1.971 | 27.444 | 46.752 | 81.804 | 131 | 15.42 | 4.11 |
| F | 1 | 1.544 | 32.022 | 52.677 | 85.744 | 266 | 26.88 | 7.92 |
| F | 1 | 1.677 | 34.039 | 51.917 | 84.886 | 231 | 25.41 | 7.09 |
| F | 1 | 1.542 | 32.617 | 52.810 | 85.826 | 268 | 27.14 | 8.00 |
| F | 1 | 1.688 | 34.643 | 51.908 | 84.827 | 228 | 25.40 | 7.03 |
| F | 1 | 1.676 | 34.220 | 51.937 | 84.897 | 231 | 25.45 | 7.10 |
| F | 1 | 1.985 | 29.853 | 47.548 | 82.184 | 142 | 16.96 | 4.48 |
| F | 1 | 1.547 | 31.482 | 52.520 | 85.639 | 262 | 26.58 | 7.82 |
| F | 1 | 1.858 | 31.023 | 48.340 | 82.622 | 156 | 18.49 | 4.90 |
| F | 1 | 1.587 | 32.983 | 51.638 | 84.856 | 232 | 24.87 | 7.06 |
| F | 1 | 1.694 | 34.145 | 51.691 | 84.689 | 224 | 24.98 | 6.90 |
| F | 1 | 1.784 | 32.619 | 49.523 | 83.321 | 178 | 20.78 | 5.58 |
| F | 1 | 1.788 | 32.590 | 49.474 | 83.283 | 177 | 20.69 | 5.54 |
| F | 1 | 1.694 | 34.015 | 51.728 | 84.716 | 224 | 25.05 | 6.92 |
| Si | 1 | 1.547 | 57.433 | 70.518 | 96.871 | 940 | 42.21 | 12.84 |
| Si | 1 | 1.542 | 57.689 | 70.433 | 96.829 | 938 | 42.10 | 12.82 |
| Sc | 1 | 1.963 | 28.496 | 46.950 | 81.872 | 314 | 6.88 | 1.82 |
| Sc | 1 | 1.956 | 29.174 | 47.368 | 82.105 | 331 | 7.23 | 1.91 |
| Sc | 1 | 2.007 | 27.483 | 46.770 | 81.772 | 306 | 6.73 | 1.77 |
| As | 1 | 1.678 | 33.956 | 51.974 | 84.899 | 911 | 6.72 | 1.87 |
| As | 1 | 1.677 | 33.062 | 52.038 | 84.970 | 921 | 6.76 | 1.89 |
| As | 1 | 1.674 | 32.785 | 51.773 | 84.832 | 905 | 6.62 | 1.85 |

### Limits

As a test, six supercells were drawn from the harmonic phonons' own distribution of displacements, with zero-point motion. This is the rms force that the harmonic constants miss in them, as a share of the whole, at the first of 100, 300 and 600 K where it passes 40%. The test's supercell is smaller than the phonons', and has harmonic constants of its own. A large share need not shift an element's mean frequency much.

| T (K) | All atoms of S96 | F | Si | Sc | As |
| --- | --- | --- | --- | --- | --- |
| 100 | 37% | 44% | 31% | 22% | 24% |
| 300 | 74% | 79% | 49% | 87% | 36% |

The motion is harmonic, so the peaks are symmetric. These values have no error bar of their own. For these phonons DFT's structure of S96 was relaxed afresh in the learned potential, which changed it by 4.8% in volume and up to 1.63 Å in an atom's place. The phonons are those of the result, which can differ from the search's structure too. With the force constants interpolated between the supercell's own wave vectors, S96 has imaginary modes down to 0.46i THz, which are left out of any sum that meets them. At q = (1/10, −1/10, 1/5) in the conventional cell's reciprocal axes, interpolation gives 0.46i THz, and a supercell that holds that wave vector gives 0.37 THz. So that mode is an artefact of the interpolation. False softness tends to overstate the atoms' thermal motion, and makes other values that hang on the lowest modes less sure. In S96 74% of the rms force at 300 K isn't harmonic, so its values at that temperature and above are rough. For F in S96 44% of the rms force isn't harmonic at 100 K, so that element's motion is rough from there. No separate long-range electric term is added to the phonons, so the splitting of longitudinal from transverse optical modes is missing at Γ and rough near it.

## Optical properties of Sc3Si2As3F32 in polymorph S96

It is one ordered structure, in space group P1.

#### Set-up

The cell has 40 atoms, and these vectors in Å, which fix the axes x, y and z and all fractional coordinates: a₁ = (4.9151, 0.0038, 0.0359); a₂ = (1.0807, 9.6910, 0.0533); a₃ = (2.5313, 0.0008, 11.4116). The ground state is that of r²SCAN+rVV10 in VASP, at 600 eV on a 4×2×2 mesh, with 310 valence electrons.

```
       N       E                     dE             d eps       ncg     rms          rms(c)
DAV:   1    -0.315952443073E+03   -0.31595E+03   -0.67871E+00  7568   0.198E+01    0.372E+00
DAV:   2    -0.315806989023E+03    0.14545E+00   -0.71582E-01  8328   0.684E+00    0.257E+00
DAV:   3    -0.315800832050E+03    0.61570E-02   -0.11301E-01  8304   0.246E+00    0.131E+00
DAV:   4    -0.315800605821E+03    0.22623E-03   -0.21723E-02  7968   0.140E+00    0.282E-01
DAV:   5    -0.315800107628E+03    0.49819E-03   -0.64358E-03  8737   0.618E-01    0.107E-01
DAV:   6    -0.315800039365E+03    0.68263E-04   -0.11468E-03  8360   0.286E-01    0.447E-02
DAV:   7    -0.315799988137E+03    0.51228E-04   -0.84844E-05  5794   0.130E-01    0.203E-02
DAV:   8    -0.315799954509E+03    0.33628E-04   -0.47707E-05  4608   0.899E-02    0.970E-03
DAV:   9    -0.315799948572E+03    0.59369E-05   -0.10900E-04  5353   0.575E-02
   1 F= -.31579995E+03 E0= -.31579995E+03  d E =-.292042E-21
```

Its density was then held while many empty bands were found on other meshes. ε₂ is the sum of the squared dipoles of all the vertical transitions at each energy, integrated by tetrahedra, and ε₁ follows from it by the Kramers–Kronig relation. This treats electrons and holes as independent, so it has no excitons, no local fields and no transitions that need a phonon. These are the optical run's main settings.

```
ENCUT = 600
NBANDS = 316
ISMEAR = -5
SIGMA = 0.03
METAGGA = R2SCAN
LUSE_VDW = True
BPARAM = 11.95
CPARAM = 0.0093
ICHARG = 11
LOPTICS = True
OMEGAMAX = 120
NEDOS = 12001
CSHIFT = 1e-06
```

#### Convergence

On the 4×2×1 mesh VASP's real part begins with the static tensor:

```
  frequency dependent      REAL DIELECTRIC FUNCTION (independent particle, no local field effects) density-density
     E(ev)        X           Y           Z          XY          YZ          ZX
    0.000000    2.002526    2.014101    2.005440    0.003087    0.032448   -0.000521
```

On the 5×3×2 mesh VASP's real part begins with the static tensor:

```
  frequency dependent      REAL DIELECTRIC FUNCTION (independent particle, no local field effects) density-density
     E(ev)        X           Y           Z          XY          YZ          ZX
    0.000000    2.006567    2.018164    2.006431    0.005522    0.033217   -0.002425
```

| Mesh | Distinct points | Bands | Complete to (eV) | Least direct gap (eV) | ε₁(0) along x | Along y | Along z | Mean |
| --- | --- | --- | --- | --- | --- | --- | --- | --- |
| 4×2×1 | 6 | 320 | 30.05 | 5.738 | 2.002 | 2.014 | 2.005 | 2.007 |
| 5×3×2 | 16 | 320 | 29.92 | 5.738 | 2.007 | 2.018 | 2.006 | 2.010 |

A run is complete up to its top band's lowest level, measured from the valence top. VASP rounds the number of bands up to suit its processors, so two meshes can have unlike numbers. The finer mesh is the one used from here on. As a check, the static limit was also summed directly from the dipoles at the mesh's points, as ε = 1 + (8π e²/V) Σ w r²/ΔE, where r² is the squared dipole as a mean over x, y and z, with e² = 14.400 eV Å, V = 542.64 Å³ and w each point's weight with its spins. That gives 2.002, against 2.010 from VASP. Up to 27 eV, where both runs are complete, this sum is 1.919 on the coarser mesh and 1.918 on the finer. The table shows how this sum and the oscillator strengths build up with the transitions' energy.

| Up to (eV) | ε₁(0) so far | Electrons' worth of strength |
| --- | --- | --- |
| 6 | 1.000 | 0.00 |
| 7 | 1.010 | 0.18 |
| 8 | 1.094 | 2.07 |
| 9 | 1.171 | 4.26 |
| 10 | 1.236 | 6.57 |
| 11 | 1.312 | 9.85 |
| 12 | 1.401 | 14.50 |
| 13 | 1.455 | 17.84 |
| 14 | 1.508 | 21.62 |
| 16 | 1.617 | 31.25 |
| 18 | 1.685 | 38.96 |
| 20 | 1.745 | 47.41 |
| 22 | 1.807 | 58.17 |
| 24 | 1.860 | 69.17 |
| 26 | 1.901 | 79.38 |
| 28 | 1.933 | 88.48 |
| 30 | 1.957 | 96.31 |
| all | 2.002 | 118.02 |

A complete set of bands would give about the cell's 310 electrons, so 192 are missing, all in transitions above 29.92 eV. One electron's strength at the energy ΔE adds (4π e² ħ²/mV)/ΔE² = 2.54 eV²/ΔE² to the static permittivity. So the permittivity here is too low, by at most 192 × 2.54/29.92² = 0.54, and by less as far as those transitions lie higher.

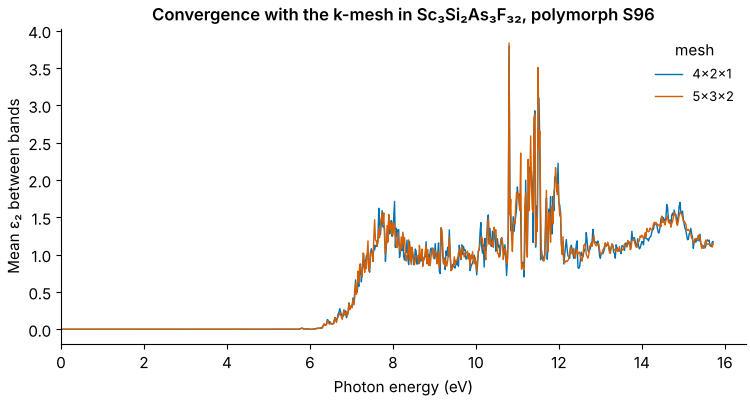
The mean ε₂ of transitions between bands on each k-mesh, as calculated, with no shift and no further smoothing.

#### The gap

The band edges were sought on the finer mesh and in a further run at the held density, at Γ and at the band edges' own points. These are VASP's levels in eV round the gap, where the edges and the least direct gap lie.

```
 k-point     2 :       0.4000    0.0000    0.5000
  band No.  band energies     occupation
    154      -2.6187      2.00000
    155      -2.4875      2.00000
    156       3.3368      0.00000
    157       3.7230      0.00000
 k-point     1 :       0.0000    0.0000    0.0000
  band No.  band energies     occupation
    154      -2.6035      2.00000
    155      -2.5379      2.00000
    156       3.2003      0.00000
    157       3.7463      0.00000
```

So r²SCAN+rVV10 has the valence top at (0.4, 0, 0.5) and the conduction bottom at Γ, and its gap is 3.2003 − (-2.4875) = 5.688 eV. The least direct gap is 5.738 eV, at Γ.

A semilocal functional tends to make gaps too narrow, so the levels were calculated again in the hybrid HSE06. A gap needs fewer k-points than a spectrum does. It was run at 500 eV on a 3×2×2 mesh, with the band edges' own points added at no weight where the mesh lacks them. r²SCAN was run first with the same settings and no rVV10, to give the starting orbitals and a gap to compare with.

```
 k-point     9 :       0.4000    0.0000    0.5000
  band No.  band energies     occupation
    154      -2.6166      2.00000
    155      -2.4859      2.00000
    156       3.3384      0.00000
    157       3.7274      0.00000
 k-point     1 :       0.0000    0.0000    0.0000
  band No.  band energies     occupation
    154      -2.6009      2.00000
    155      -2.5360      2.00000
    156       3.2118      0.00000
    157       3.7547      0.00000
```

Its gap is 3.2118 − (-2.4859) = 5.698 eV, and its least direct gap among these few points 5.748 eV. The hybrid then took these settings and cycles.

```
ENCUT = 500
NBANDS = 176
GGA = PE
LHFCALC = True
HFSCREEN = 0.20787
PRECFOCK = Fast
```

```
       N       E                     dE             d eps       ncg     rms          rms(c)
DAV:   1    -0.285372907672E+03   -0.28537E+03   -0.54070E+00  5040   0.172E+01    0.431E+00
DAV:   2    -0.285417587960E+03   -0.44680E-01   -0.39700E-01  4704   0.381E+00    0.329E+00
DAV:   3    -0.285407341740E+03    0.10246E-01   -0.45492E-02  6096   0.120E+00    0.247E+00
DAV:   4    -0.285401653368E+03    0.56884E-02   -0.29307E-03  3376   0.398E-01    0.183E+00
DAV:   5    -0.285398670197E+03    0.29832E-02   -0.31419E-03  3488   0.332E-01    0.135E+00
DAV:   6    -0.285397030375E+03    0.16398E-02   -0.69427E-04  2128   0.262E-01    0.100E+00
DAV:   7    -0.285396154423E+03    0.87595E-03   -0.75371E-04  2240   0.258E-01    0.741E-01
DAV:   8    -0.285395708314E+03    0.44611E-03   -0.63317E-04  2080   0.237E-01    0.545E-01
DAV:   9    -0.285395488347E+03    0.21997E-03   -0.58163E-04  2016   0.236E-01
   1 F= -.28539549E+03 E0= -.28539549E+03  d E =-.253262E-12
```

These are its levels at every point that was run.

```
 k-point     1 :       0.0000    0.0000    0.0000
  band No.  band energies     occupation
    154      -3.7736      2.00000
    155      -3.7106      2.00000
    156       3.7848      0.00000
    157       4.3761      0.00000
 k-point     2 :       0.3333    0.0000    0.0000
  band No.  band energies     occupation
    154      -3.7844      2.00000
    155      -3.6703      2.00000
    156       3.9360      0.00000
    157       4.3645      0.00000
 k-point     3 :       0.0000    0.5000    0.0000
  band No.  band energies     occupation
    154      -3.7741      2.00000
    155      -3.7110      2.00000
    156       3.8261      0.00000
    157       4.3875      0.00000
 k-point     4 :       0.3333    0.5000    0.0000
  band No.  band energies     occupation
    154      -3.7859      2.00000
    155      -3.6713      2.00000
    156       3.9345      0.00000
    157       4.3747      0.00000
 k-point     5 :       0.0000    0.0000    0.5000
  band No.  band energies     occupation
    154      -3.7732      2.00000
    155      -3.7106      2.00000
    156       3.8294      0.00000
    157       4.3319      0.00000
 k-point     6 :       0.3333    0.0000    0.5000
  band No.  band energies     occupation
    154      -3.7844      2.00000
    155      -3.6697      2.00000
    156       3.9411      0.00000
    157       4.3603      0.00000
 k-point     7 :       0.0000    0.5000    0.5000
  band No.  band energies     occupation
    154      -3.7729      2.00000
    155      -3.7116      2.00000
    156       3.8488      0.00000
    157       4.3673      0.00000
 k-point     8 :       0.3333    0.5000    0.5000
  band No.  band energies     occupation
    154      -3.7854      2.00000
    155      -3.6707      2.00000
    156       3.9384      0.00000
    157       4.3714      0.00000
 k-point     9 :       0.4000    0.0000    0.5000
  band No.  band energies     occupation
    154      -3.7869      2.00000
    155      -3.6619      2.00000
    156       3.9619      0.00000
    157       4.3695      0.00000
```

The valence top lies at (0.4, 0, 0.5) and the conduction bottom at Γ, so the gap is 3.7848 − (-3.6619) = 7.447 eV. Among these points the least direct gap is 7.495 eV, at Γ. At the same settings the hybrid thus changes the gap by +1.749 eV. Those settings, with no rVV10, a lower cutoff and fewer points, take the gap from r²SCAN+rVV10's 5.688 to 5.698 eV, which no error bar here covers. Against the gap of the spectrum's own bands, HSE06's lies 7.4467 − 5.6878 = 1.7589 eV higher. Moving all their empty levels up by that puts their least direct gap at 5.738 + 1.759 = 7.50 eV.

For an error bar both were run again on a 2×1×1 mesh. First r²SCAN, then HSE06:

```
 k-point     2 :       0.5000    0.0000    0.0000
  band No.  band energies     occupation
    154      -2.6178      2.00000
    155      -2.4812      2.00000
    156       3.3491      0.00000
    157       3.7266      0.00000
 k-point     1 :       0.0000    0.0000    0.0000
  band No.  band energies     occupation
    154      -2.6003      2.00000
    155      -2.5354      2.00000
    156       3.2121      0.00000
    157       3.7549      0.00000
```

```
 k-point     2 :       0.5000    0.0000    0.0000
  band No.  band energies     occupation
    154      -3.7900      2.00000
    155      -3.6594      2.00000
    156       3.9772      0.00000
    157       4.3743      0.00000
 k-point     1 :       0.0000    0.0000    0.0000
  band No.  band energies     occupation
    154      -3.7748      2.00000
    155      -3.7120      2.00000
    156       3.7881      0.00000
    157       4.3786      0.00000
```

Here the gaps are 3.2121 − (-2.4812) = 5.693 eV and 3.7881 − (-3.6594) = 7.447 eV, so the hybrid's change is +1.754 eV. HSE06's gaps on the two meshes differ by |7.4467 − 7.4475| = 0.0008 eV.

Spin–orbit coupling was left out, since no p, d or f shell of arsenic or a heavier element makes up 5% of either band edge.

#### Which transitions are allowed

A transition's oscillator strength along an axis is f = ΔE |r|² / (ħ²/2m), with r the dipole between its two states, read from VASP's file WAVEDER. It is added up over degenerate levels, for one spin. ħ²/2m is 3.810 eV Å². Here and below, physical constants are CODATA's. V1 is the highest filled band and C1 the lowest empty one. Here a transition counts as allowed if f reaches 0.05 along some axis, as forbidden if it stays under 0.001, and as weak in between. These are the lowest at the points of the further run, among those from at most the 11 highest filled bands to at most the 7 lowest empty ones, with r²SCAN+rVV10's own energies.

At Γ:

| ΔE (eV) | From | To | r² along x, y, z (Å²) | f along x | f along y | f along z | Kind |
| --- | --- | --- | --- | --- | --- | --- | --- |
| 5.738 | V1 (F p 100%) | C1 (F p 42%, As s 32% and Sc d 12%) | 0.0009, 0.0001, 0.0000 | 0.0013 | 0.0001 | 0.0000 | weak |
| 5.804 | V2 (F p 100%) | C1 (F p 42%, As s 32% and Sc d 12%) | 0.0000, 0.0002, 0.0005 | 0.0000 | 0.0003 | 0.0007 | forbidden |
| 6.067 | V3 (F p 100%) | C1 (F p 42%, As s 32% and Sc d 12%) | 0.0003, 0.0000, 0.0013 | 0.0006 | 0.0000 | 0.0020 | weak |
| 6.134 | V4 (F p 99%) | C1 (F p 42%, As s 32% and Sc d 12%) | 0.0014, 0.0002, 0.0007 | 0.0023 | 0.0004 | 0.0012 | weak |
| 6.172 | V5 (F p 100%) | C1 (F p 42%, As s 32% and Sc d 12%) | 0.0006, 0.0006, 0.0003 | 0.0010 | 0.0010 | 0.0004 | weak |
| 6.254 | V6 (F p 100%) | C1 (F p 42%, As s 32% and Sc d 12%) | 0.0013, 0.0001, 0.0025 | 0.0021 | 0.0002 | 0.0042 | weak |
| 6.284 | V1 (F p 100%) | C2 (F p 35%, Sc d 31% and As s 24%) | 0.0001, 0.0003, 0.0000 | 0.0001 | 0.0006 | 0.0000 | forbidden |
| 6.301 | V7 (F p 99%) | C1 (F p 42%, As s 32% and Sc d 12%) | 0.0050, 0.0018, 0.0065 | 0.0083 | 0.0030 | 0.0108 | weak |
| 6.350 | V2 (F p 100%) | C2 (F p 35%, Sc d 31% and As s 24%) | 0.0005, 0.0006, 0.0001 | 0.0009 | 0.0010 | 0.0001 | weak |
| 6.352 | V8 (F p 100%) | C1 (F p 42%, As s 32% and Sc d 12%) | 0.0023, 0.0007, 0.0005 | 0.0038 | 0.0012 | 0.0009 | weak |
| 6.391 | V9 (F p 99%) | C1 (F p 42%, As s 32% and Sc d 12%) | 0.0001, 0.0006, 0.0241 | 0.0001 | 0.0010 | 0.0404 | weak |
| 6.418 | V1 (F p 100%) | C3 (Sc d 72% and F p 15%) | 0.0003, 0.0000, 0.0005 | 0.0005 | 0.0000 | 0.0008 | forbidden |

At (0.4, 0, 0.5):

| ΔE (eV) | From | To | r² along x, y, z (Å²) | f along x | f along y | f along z | Kind |
| --- | --- | --- | --- | --- | --- | --- | --- |
| 5.824 | V1 (F p 100%) | C1 (F p 40%, As s 29% and Sc d 21%) | 0.0000, 0.0001, 0.0017 | 0.0000 | 0.0001 | 0.0027 | weak |
| 5.956 | V2 (F p 100%) | C1 (F p 40%, As s 29% and Sc d 21%) | 0.0000, 0.0000, 0.0009 | 0.0000 | 0.0000 | 0.0015 | weak |
| 6.192 | V3 (F p 100%) | C1 (F p 40%, As s 29% and Sc d 21%) | 0.0001, 0.0001, 0.0000 | 0.0001 | 0.0001 | 0.0001 | forbidden |
| 6.210 | V1 (F p 100%) | C2 (Sc d 39%, F p 31% and As s 21%) | 0.0000, 0.0001, 0.0001 | 0.0000 | 0.0001 | 0.0001 | forbidden |
| 6.265 | V4 (F p 100%) | C1 (F p 40%, As s 29% and Sc d 21%) | 0.0005, 0.0001, 0.0005 | 0.0009 | 0.0001 | 0.0008 | forbidden |
| 6.329 | V5 (F p 100%) | C1 (F p 40%, As s 29% and Sc d 21%) | 0.0008, 0.0001, 0.0014 | 0.0014 | 0.0002 | 0.0023 | weak |
| 6.342 | V2 (F p 100%) | C2 (Sc d 39%, F p 31% and As s 21%) | 0.0001, 0.0000, 0.0001 | 0.0001 | 0.0000 | 0.0002 | forbidden |
| 6.427 | V1 (F p 100%) | C3 (Sc d 84% and F p 10%) | 0.0001, 0.0001, 0.0012 | 0.0001 | 0.0001 | 0.0020 | weak |
| 6.431 | V6 (F p 100%) | C1 (F p 40%, As s 29% and Sc d 21%) | 0.0017, 0.0008, 0.0002 | 0.0028 | 0.0014 | 0.0003 | weak |
| 6.470 | V7 (F p 99%) | C1 (F p 40%, As s 29% and Sc d 21%) | 0.0004, 0.0002, 0.0000 | 0.0008 | 0.0003 | 0.0001 | forbidden |
| 6.488 | V8 (F p 99%) | C1 (F p 40%, As s 29% and Sc d 21%) | 0.0001, 0.0008, 0.0003 | 0.0002 | 0.0013 | 0.0005 | weak |
| 6.551 | V1 (F p 100%) | C4 (Sc d 88%) | 0.0001, 0.0000, 0.0002 | 0.0001 | 0.0000 | 0.0004 | forbidden |

The lowest transition, at Γ, goes from F p 100% to F p 42%, As s 32% and Sc d 12%. It is weak, with f = 0.001 along x. None of the transitions listed is allowed.

#### The spectrum

These are rows of VASP's imaginary part, every 0.1 eV and then every 0.5, on the 5×3×2 mesh, from just under the gap, before any shift.

```
  frequency dependent IMAGINARY DIELECTRIC FUNCTION (independent particle, no local field effects) density-density
     E(ev)      X         Y         Z        XY        YZ        ZX
    5.500000    0.000000    0.000000    0.000000    0.000000    0.000000    0.000000
    5.600000    0.000000    0.000000    0.000000    0.000000    0.000000    0.000000
    5.700000    0.000000    0.000000    0.000000    0.000000    0.000000    0.000000
    5.800000    0.003582    0.002629    0.027463   -0.002161   -0.006929    0.003029
    5.900000    0.000199    0.000572    0.007833    0.000100    0.000411    0.001122
    6.000000    0.000000    0.000000    0.000000    0.000000    0.000000    0.000000
    6.100000    0.002779    0.000382    0.007396   -0.000357    0.000605   -0.003400
    6.200000    0.010390    0.004638    0.014281   -0.001063   -0.001399    0.005856
    6.300000    0.012181    0.008518    0.023472   -0.002982   -0.009406    0.006968
    6.400000    0.038050    0.055307    0.061208   -0.031575   -0.036995    0.027854
    6.500000    0.049244    0.122292    0.037758    0.011736    0.025135   -0.000834
    6.600000    0.221921    0.166027    0.189645   -0.027616   -0.068180    0.011490
    6.700000    0.232075    0.175019    0.212276    0.062494    0.048141    0.114758
    6.800000    0.260987    0.198955    0.154484   -0.092299    0.011748   -0.013365
    6.900000    0.118184    0.220910    0.157997   -0.004656   -0.022331    0.035757
    7.000000    0.324100    0.326538    0.300602    0.007222    0.038875   -0.027271
    7.100000    0.479407    0.616538    0.813441    0.045160    0.092616   -0.217781
    7.200000    1.242664    0.582250    0.761292   -0.081615    0.128633    0.369530
    7.300000    1.375832    1.160442    0.689282   -0.080681    0.053388    0.263885
    7.400000    1.569890    1.406239    1.306039   -0.250378   -0.317226   -0.202869
    7.500000    0.778739    0.961746    1.136646   -0.037470   -0.134274   -0.265716
    7.600000    1.274656    0.918969    1.211321   -0.163709    0.129941   -0.436820
    7.700000    1.288710    1.670615    1.540631   -0.154006    0.394774   -0.073075
    7.800000    1.006175    1.093093    1.184138   -0.183842    0.198641    0.111166
    7.900000    1.854232    1.927260    1.658057   -0.101209   -0.028394    0.287184
    8.000000    1.013976    1.364768    1.328453    0.006225   -0.073753   -0.017571
    8.100000    0.878158    1.392758    1.238060    0.233254    0.115542   -0.033562
    8.200000    1.041202    1.423195    1.309559    0.330219    0.264766   -0.078555
    8.300000    0.973354    1.230925    0.974634    0.081594    0.250879   -0.046718
    8.400000    0.994869    0.704239    0.799903    0.099900    0.183778    0.097444
    8.500000    0.932464    1.012161    0.855554    0.070897    0.207743    0.038200
    8.600000    0.923393    1.028230    0.971565    0.101089    0.285997   -0.166603
    8.700000    1.019014    1.417809    1.182055   -0.021799    0.436611   -0.023860
    8.800000    1.191762    1.044996    1.447104   -0.008857    0.317923    0.127123
    8.900000    0.764906    0.968124    0.879766    0.013974    0.345122   -0.124384
    9.000000    1.202251    1.075424    0.814927   -0.167458    0.327507    0.138990
    9.100000    1.142194    1.106979    0.978287    0.137750    0.360846    0.020525
    9.200000    1.253435    1.159413    1.134328    0.108972    0.323855    0.150320
    9.300000    0.880365    0.675116    0.699421    0.102899    0.087542    0.034666
    9.400000    0.841680    0.793368    0.664933    0.025051    0.118711    0.012329
    9.500000    0.816320    0.598595    0.708593    0.071514    0.135079    0.051084
    9.600000    1.126408    1.135534    1.196630   -0.218882    0.424194   -0.356674
    9.700000    1.096019    0.830762    1.247024    0.033287    0.184538   -0.085038
    9.800000    0.933002    1.087714    1.144510   -0.037555    0.318189   -0.154053
    9.900000    0.808393    0.975730    0.856796    0.127530    0.182319   -0.004978
   10.000000    0.805851    1.066084    0.849457   -0.056599   -0.111423   -0.019029
   10.100000    1.161368    1.166952    1.115115   -0.175876   -0.077727   -0.039232
   10.200000    0.957187    1.069451    1.355633   -0.083807   -0.207555   -0.080145
   10.300000    1.232856    1.738288    1.914809   -0.134279   -0.652793   -0.155050
   10.400000    0.985354    1.144238    1.293740   -0.071380   -0.302244   -0.035785
   10.500000    1.114001    1.087846    1.274729   -0.049353    0.008771    0.078734
   10.600000    0.948672    1.363023    1.121195    0.210465   -0.277620    0.050761
   10.700000    0.925438    1.302098    1.069891    0.041395   -0.200581    0.084953
   10.800000    3.976165   12.362573    1.388328    6.145684   -2.728066   -1.353340
   10.900000    1.244069    1.626019    1.111176   -0.189687    0.173574   -0.056122
   11.000000    1.301839    1.572630    2.037267   -0.440081    0.728528   -0.447030
   11.100000    0.887858    0.615668    0.828720    0.016922    0.078713    0.049161
   11.200000    1.790258    2.142640    1.272873   -0.361325    0.155405   -0.499474
   11.300000    1.798032    2.673406    1.737137    0.089487    0.381547   -0.706364
   11.400000    3.869756    3.330069    2.509972    0.201147   -1.019557    1.715042
   11.500000    5.337422    7.082366    1.668664    5.050339   -1.762946   -1.251438
   11.600000    1.061473    0.964912    1.006611   -0.039569    0.100097   -0.154406
   11.700000    2.383872    0.835914    2.142680   -0.278226    0.003948    0.728370
   11.800000    1.041306    0.910322    1.308287   -0.015895    0.095868    0.035873
   11.900000    1.562049    1.224585    3.306360   -0.355074    0.560317   -0.328935
   12.000000    1.435910    1.335193    1.520482   -0.306852   -0.409706    0.516233
   12.100000    1.623751    1.213884    1.284989   -0.142326    0.096710   -0.275575
   12.200000    0.950459    0.899418    0.927657   -0.021642    0.130655    0.040482
   12.300000    0.884503    1.215628    0.879412    0.023242    0.059991    0.034117
   12.400000    0.877645    1.073445    0.897458    0.067806    0.042725    0.011170
   12.500000    1.075244    1.221415    0.849783   -0.016356   -0.100845    0.054084
   12.600000    1.304493    1.244739    0.835402    0.022163    0.049905   -0.050953
   12.700000    1.057788    1.055155    0.735322    0.085107    0.032285   -0.112281
   12.800000    1.288319    1.167070    0.890948    0.109162    0.010874   -0.021508
   12.900000    1.282398    1.028534    1.070337    0.008421   -0.017692    0.040780
   13.000000    1.020695    0.990787    0.974841   -0.000820   -0.072116    0.013895
   13.100000    1.188670    1.129605    1.075987   -0.068466    0.118403    0.011846
   13.200000    1.210698    1.095556    1.053797   -0.023792    0.078788   -0.032605
   13.300000    1.284132    0.966308    1.113038   -0.012783    0.008819    0.023745
   13.400000    1.250299    0.895066    1.121482   -0.076415    0.050876   -0.026386
   13.500000    1.178567    0.844435    1.072162   -0.139716    0.011262    0.072920
   13.600000    1.224523    0.882153    1.174930   -0.144548    0.060387    0.028433
   13.700000    1.400850    0.950325    1.211822   -0.091269   -0.051390    0.015439
   13.800000    1.353978    1.038104    1.269829   -0.109976    0.059913   -0.018767
   13.900000    1.285374    0.953829    1.355607   -0.130241   -0.027237   -0.010216
   14.000000    1.417271    1.163126    1.205695   -0.142378    0.061217    0.081607
   14.100000    1.361521    1.071864    1.224207   -0.021045    0.050806    0.084251
   14.200000    1.588785    1.195329    1.376564   -0.130818    0.023082    0.149452
   14.300000    1.645979    1.189931    1.453072   -0.072262    0.039319    0.102348
   14.400000    1.589738    1.220081    1.352624   -0.117973    0.002112    0.043985
   14.500000    1.570272    1.327008    1.398412   -0.051114    0.062220    0.111901
   14.600000    1.615246    1.480007    1.412255   -0.056838   -0.043672    0.088863
   14.700000    1.501596    1.255385    1.348304   -0.043434    0.052691    0.093215
   14.800000    1.769791    1.403090    1.391169    0.003300    0.025162    0.028110
   14.900000    1.696464    1.423840    1.469553   -0.025867   -0.025036    0.016057
   15.000000    1.468250    1.470570    1.412073   -0.008171    0.023371    0.031493
   15.100000    1.322819    1.335592    1.310733    0.032987    0.026328    0.008046
   15.200000    1.237307    1.267240    1.140996    0.039039    0.000665    0.022995
   15.300000    1.245208    1.231213    1.153325    0.073016    0.014157    0.030549
   15.400000    1.232193    1.272530    1.189904    0.069338    0.011600    0.003423
   15.500000    1.006603    1.203996    1.025028    0.057061   -0.061180   -0.061089
   15.600000    1.071872    1.277059    1.066365    0.139847   -0.054604    0.002461
   15.700000    1.029320    1.282633    1.008676    0.014382   -0.002717   -0.036844
   16.000000    0.927766    1.012967    0.936587    0.044450   -0.026115    0.014851
   16.500000    0.949920    1.081346    1.023023   -0.004781   -0.044443   -0.059239
   17.000000    0.889179    0.982769    0.852889    0.028540    0.044285    0.023165
   17.500000    0.806836    0.864208    0.864178    0.001471   -0.054092   -0.048627
   18.000000    0.842629    0.846020    0.959805   -0.050466   -0.074985   -0.014655
   18.500000    0.849558    0.824048    0.820302   -0.037691   -0.018852   -0.044651
   19.000000    0.897101    0.762742    0.819793   -0.002703    0.022067    0.020132
   19.500000    0.948408    0.990192    0.841124    0.026851    0.042394   -0.003865
   20.000000    1.034322    0.953463    1.013786    0.007775    0.018435    0.009970
   20.500000    0.990861    0.977791    1.078970    0.020819    0.009273    0.043685
   21.000000    1.055475    1.006190    1.044988    0.032900   -0.040143   -0.038933
   21.500000    0.957416    1.025459    1.077740    0.009737    0.007070   -0.038278
   22.000000    0.987003    1.020120    0.994902    0.036679    0.012917    0.002602
   22.500000    1.001743    0.995215    1.019267   -0.035480   -0.014090    0.031511
   23.000000    0.912722    0.868843    0.991848   -0.015019   -0.022279    0.022826
```

Every transition under 30 eV was moved up by the 1.759 eV that brings the gap to HSE06's, with its dipole kept, and ε₁ was found again. That takes the mean static permittivity from 2.01 to 1.89, with principal values from 1.87 to 1.92.

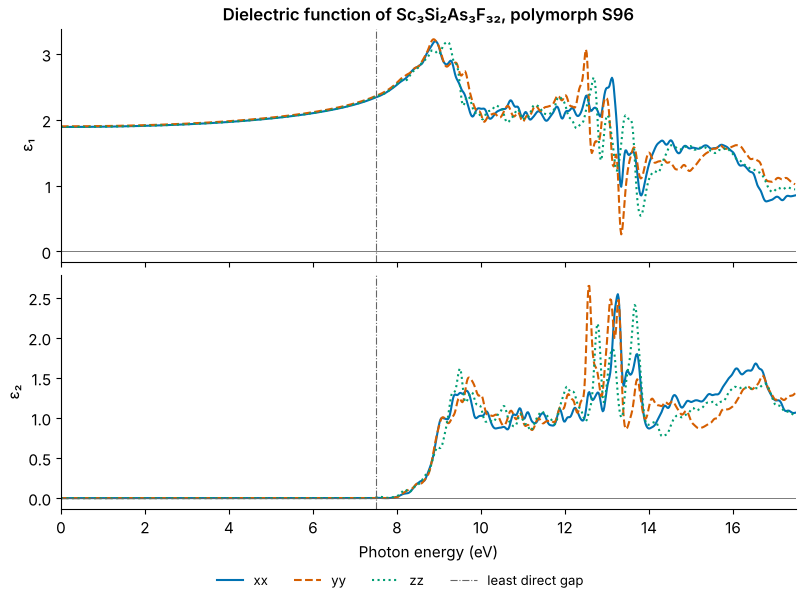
The real (top) and imaginary (bottom) diagonal parts of the dielectric tensor from independent transitions in r²SCAN+rVV10, moved up by 1.76 eV to HSE06's gap, smoothed by 0.05 eV.

The table gives the tensor that results, in the axes above, each value as a mean over 0.02 eV. The complex index is n + ik = √ε, the absorption coefficient is α = 4πk/λ, and the reflectance face on is |(√ε − 1)/(√ε + 1)|². In the table n, k and α are those of the mean of the tensor's diagonal, and R is the mean over its three principal polarisations.

| Energy (eV) | ε₁ xx | ε₁ yy | ε₁ zz | ε₁ xy | ε₁ xz | ε₁ yz | ε₂ xx | ε₂ yy | ε₂ zz | ε₂ xy | ε₂ xz | ε₂ yz | n | k | α (1/µm) | R (%) |
| --- | --- | --- | --- | --- | --- | --- | --- | --- | --- | --- | --- | --- | --- | --- | --- | --- |
| 0.0 | 1.89 | 1.90 | 1.89 | 0.00 | 0.00 | 0.03 | 0.00 | 0.00 | 0.00 | 0.00 | 0.00 | 0.00 | 1.377 | 0.000 | 0.00 | 2.5 |
| 0.5 | 1.89 | 1.90 | 1.89 | 0.00 | 0.00 | 0.03 | 0.00 | 0.00 | 0.00 | 0.00 | 0.00 | 0.00 | 1.377 | 0.000 | 0.00 | 2.5 |
| 1.0 | 1.90 | 1.91 | 1.90 | 0.00 | 0.00 | 0.03 | 0.00 | 0.00 | 0.00 | 0.00 | 0.00 | 0.00 | 1.378 | 0.000 | 0.00 | 2.5 |
| 1.5 | 1.90 | 1.91 | 1.90 | 0.00 | 0.00 | 0.03 | 0.00 | 0.00 | 0.00 | 0.00 | 0.00 | 0.00 | 1.380 | 0.000 | 0.00 | 2.6 |
| 2.0 | 1.91 | 1.92 | 1.91 | 0.00 | 0.00 | 0.03 | 0.00 | 0.00 | 0.00 | 0.00 | 0.00 | 0.00 | 1.383 | 0.000 | 0.00 | 2.6 |
| 2.5 | 1.92 | 1.93 | 1.92 | 0.00 | 0.00 | 0.03 | 0.00 | 0.00 | 0.00 | 0.00 | 0.00 | 0.00 | 1.387 | 0.000 | 0.00 | 2.6 |
| 3.0 | 1.93 | 1.94 | 1.93 | 0.01 | 0.00 | 0.03 | 0.00 | 0.00 | 0.00 | 0.00 | 0.00 | 0.00 | 1.391 | 0.000 | 0.00 | 2.7 |
| 3.5 | 1.95 | 1.96 | 1.95 | 0.01 | 0.00 | 0.03 | 0.00 | 0.00 | 0.00 | 0.00 | 0.00 | 0.00 | 1.397 | 0.000 | 0.00 | 2.7 |
| 4.0 | 1.97 | 1.98 | 1.97 | 0.01 | 0.00 | 0.03 | 0.00 | 0.00 | 0.00 | 0.00 | 0.00 | 0.00 | 1.404 | 0.000 | 0.00 | 2.8 |
| 4.5 | 1.99 | 2.00 | 1.99 | 0.01 | 0.00 | 0.03 | 0.00 | 0.00 | 0.00 | 0.00 | 0.00 | 0.00 | 1.413 | 0.000 | 0.00 | 2.9 |
| 5.0 | 2.02 | 2.03 | 2.02 | 0.01 | 0.00 | 0.04 | 0.00 | 0.00 | 0.00 | 0.00 | 0.00 | 0.00 | 1.423 | 0.000 | 0.00 | 3.1 |
| 5.5 | 2.06 | 2.07 | 2.06 | 0.01 | 0.00 | 0.04 | 0.00 | 0.00 | 0.00 | 0.00 | 0.00 | 0.00 | 1.436 | 0.000 | 0.00 | 3.2 |
| 6.0 | 2.10 | 2.12 | 2.10 | 0.01 | 0.00 | 0.04 | 0.00 | 0.00 | 0.00 | 0.00 | 0.00 | 0.00 | 1.451 | 0.000 | 0.00 | 3.4 |
| 6.5 | 2.16 | 2.17 | 2.16 | 0.01 | 0.00 | 0.05 | 0.00 | 0.00 | 0.00 | 0.00 | 0.00 | 0.00 | 1.471 | 0.000 | 0.00 | 3.6 |
| 6.6 | 2.17 | 2.19 | 2.17 | 0.01 | 0.00 | 0.05 | 0.00 | 0.00 | 0.00 | 0.00 | 0.00 | 0.00 | 1.476 | 0.000 | 0.00 | 3.7 |
| 6.7 | 2.19 | 2.20 | 2.19 | 0.01 | 0.00 | 0.05 | 0.00 | 0.00 | 0.00 | 0.00 | 0.00 | 0.00 | 1.480 | 0.000 | 0.00 | 3.8 |
| 6.8 | 2.20 | 2.22 | 2.20 | 0.01 | 0.00 | 0.05 | 0.00 | 0.00 | 0.00 | 0.00 | 0.00 | 0.00 | 1.486 | 0.000 | 0.00 | 3.8 |
| 6.9 | 2.22 | 2.23 | 2.22 | 0.01 | 0.00 | 0.05 | 0.00 | 0.00 | 0.00 | 0.00 | 0.00 | 0.00 | 1.491 | 0.000 | 0.00 | 3.9 |
| 7.0 | 2.23 | 2.25 | 2.24 | 0.01 | 0.00 | 0.05 | 0.00 | 0.00 | 0.00 | 0.00 | 0.00 | 0.00 | 1.497 | 0.000 | 0.00 | 4.0 |
| 7.1 | 2.25 | 2.27 | 2.26 | 0.01 | 0.00 | 0.06 | 0.00 | 0.00 | 0.00 | 0.00 | 0.00 | 0.00 | 1.503 | 0.000 | 0.00 | 4.0 |
| 7.2 | 2.27 | 2.29 | 2.28 | 0.01 | 0.00 | 0.06 | 0.00 | 0.00 | 0.00 | 0.00 | 0.00 | 0.00 | 1.510 | 0.000 | 0.00 | 4.1 |
| 7.3 | 2.29 | 2.31 | 2.30 | 0.01 | 0.00 | 0.06 | 0.00 | 0.00 | 0.00 | 0.00 | 0.00 | 0.00 | 1.517 | 0.000 | 0.00 | 4.2 |
| 7.4 | 2.32 | 2.34 | 2.32 | 0.01 | 0.00 | 0.06 | 0.00 | 0.00 | 0.00 | 0.00 | 0.00 | 0.00 | 1.525 | 0.000 | 0.00 | 4.3 |
| 7.5 | 2.34 | 2.36 | 2.36 | 0.00 | 0.00 | 0.06 | 0.00 | 0.00 | 0.00 | 0.00 | 0.00 | 0.00 | 1.535 | 0.000 | 0.01 | 4.5 |
| 7.6 | 2.37 | 2.39 | 2.35 | 0.01 | 0.00 | 0.07 | 0.00 | 0.00 | 0.01 | 0.00 | 0.00 | 0.00 | 1.539 | 0.002 | 0.12 | 4.5 |
| 7.7 | 2.40 | 2.42 | 2.40 | 0.00 | 0.00 | 0.07 | 0.00 | 0.00 | 0.01 | 0.00 | 0.00 | 0.00 | 1.552 | 0.001 | 0.10 | 4.7 |
| 7.8 | 2.44 | 2.46 | 2.44 | 0.00 | 0.00 | 0.07 | 0.00 | 0.00 | 0.00 | 0.00 | 0.00 | 0.00 | 1.564 | 0.000 | 0.00 | 4.8 |
| 7.9 | 2.48 | 2.51 | 2.49 | 0.00 | 0.01 | 0.07 | 0.00 | 0.00 | 0.01 | 0.00 | 0.00 | 0.00 | 1.579 | 0.002 | 0.13 | 5.0 |
| 8.0 | 2.53 | 2.56 | 2.54 | 0.00 | 0.01 | 0.07 | 0.02 | 0.01 | 0.02 | 0.00 | 0.01 | -0.01 | 1.595 | 0.005 | 0.38 | 5.3 |
| 8.1 | 2.58 | 2.64 | 2.59 | -0.01 | 0.00 | 0.08 | 0.07 | 0.07 | 0.09 | -0.03 | 0.05 | -0.04 | 1.613 | 0.023 | 1.90 | 5.5 |
| 8.2 | 2.61 | 2.66 | 2.57 | 0.03 | -0.02 | 0.12 | 0.06 | 0.08 | 0.19 | -0.03 | 0.00 | -0.01 | 1.617 | 0.035 | 2.88 | 5.6 |
| 8.3 | 2.70 | 2.69 | 2.67 | 0.01 | 0.01 | 0.09 | 0.05 | 0.11 | 0.05 | 0.00 | 0.01 | -0.01 | 1.639 | 0.021 | 1.74 | 5.9 |
| 8.4 | 2.77 | 2.79 | 2.73 | 0.02 | 0.04 | 0.14 | 0.08 | 0.11 | 0.10 | -0.01 | 0.00 | -0.02 | 1.663 | 0.029 | 2.44 | 6.2 |
| 8.5 | 2.77 | 2.76 | 2.76 | -0.08 | -0.03 | 0.10 | 0.17 | 0.19 | 0.20 | 0.02 | 0.09 | 0.02 | 1.663 | 0.057 | 4.91 | 6.2 |
| 8.6 | 2.77 | 2.87 | 2.90 | 0.04 | -0.03 | 0.14 | 0.19 | 0.13 | 0.27 | -0.02 | 0.10 | 0.04 | 1.688 | 0.058 | 5.03 | 6.6 |
| 8.7 | 3.06 | 2.96 | 2.91 | 0.02 | -0.10 | 0.13 | 0.33 | 0.31 | 0.41 | -0.01 | -0.05 | 0.08 | 1.728 | 0.102 | 8.97 | 7.2 |
| 8.8 | 3.12 | 3.14 | 3.06 | 0.02 | 0.00 | 0.21 | 0.44 | 0.41 | 0.31 | 0.11 | -0.01 | 0.05 | 1.767 | 0.109 | 9.74 | 7.8 |
| 8.9 | 3.29 | 3.33 | 3.09 | -0.09 | 0.05 | 0.19 | 0.56 | 0.63 | 0.50 | -0.10 | 0.00 | 0.19 | 1.806 | 0.155 | 14.02 | 8.5 |
| 9.0 | 3.15 | 3.08 | 2.82 | 0.13 | -0.07 | -0.22 | 0.84 | 0.91 | 0.49 | 0.17 | 0.10 | -0.01 | 1.750 | 0.214 | 19.49 | 8.0 |
| 9.1 | 2.90 | 2.88 | 3.17 | -0.03 | -0.23 | 0.00 | 0.93 | 1.09 | 0.68 | 0.02 | 0.16 | 0.00 | 1.746 | 0.258 | 23.84 | 8.3 |
| 9.2 | 2.94 | 2.80 | 3.27 | 0.01 | -0.45 | 0.14 | 0.77 | 0.86 | 0.85 | 0.02 | -0.01 | -0.28 | 1.748 | 0.236 | 21.98 | 8.1 |
| 9.3 | 3.10 | 3.01 | 3.26 | -0.04 | -0.15 | 0.25 | 1.19 | 1.06 | 1.44 | 0.00 | -0.30 | -0.15 | 1.800 | 0.343 | 32.30 | 9.5 |
| 9.4 | 2.53 | 3.00 | 3.06 | -0.04 | 0.15 | 0.42 | 1.34 | 1.01 | 1.18 | -0.14 | -0.31 | 0.17 | 1.726 | 0.341 | 32.47 | 8.6 |
| 9.5 | 2.55 | 2.58 | 2.56 | 0.13 | 0.35 | 0.01 | 1.40 | 1.34 | 1.87 | -0.11 | -0.01 | 0.59 | 1.666 | 0.460 | 44.34 | 9.1 |
| 9.6 | 2.63 | 2.84 | 2.34 | 0.03 | 0.04 | -0.04 | 1.37 | 1.13 | 0.92 | -0.31 | -0.03 | 0.01 | 1.650 | 0.345 | 33.61 | 7.7 |
| 9.7 | 2.22 | 2.42 | 2.35 | 0.21 | 0.00 | 0.02 | 1.35 | 1.65 | 1.25 | -0.14 | 0.32 | 0.05 | 1.590 | 0.445 | 43.76 | 8.0 |
| 9.8 | 1.95 | 2.23 | 2.14 | 0.23 | -0.12 | 0.17 | 1.20 | 1.50 | 1.52 | 0.12 | 0.19 | 0.04 | 1.523 | 0.462 | 45.84 | 7.4 |
| 9.9 | 2.21 | 1.93 | 2.12 | 0.10 | -0.12 | 0.38 | 1.02 | 1.26 | 1.09 | 0.18 | -0.06 | 0.17 | 1.492 | 0.376 | 37.74 | 6.1 |
| 10.0 | 2.19 | 2.21 | 2.00 | 0.00 | 0.05 | 0.23 | 1.16 | 1.42 | 1.30 | 0.26 | 0.00 | 0.40 | 1.521 | 0.425 | 43.08 | 6.9 |
| 10.1 | 2.25 | 2.02 | 2.13 | 0.03 | 0.12 | 0.11 | 1.04 | 1.02 | 0.89 | 0.16 | -0.01 | 0.34 | 1.496 | 0.328 | 33.58 | 5.6 |
| 10.2 | 1.98 | 2.10 | 2.19 | -0.06 | 0.01 | 0.12 | 0.83 | 0.97 | 0.84 | 0.05 | 0.03 | 0.21 | 1.476 | 0.298 | 30.83 | 5.1 |
| 10.3 | 2.07 | 2.17 | 2.24 | -0.03 | -0.06 | 0.13 | 0.89 | 0.97 | 0.91 | -0.05 | 0.02 | 0.28 | 1.503 | 0.308 | 32.15 | 5.5 |
| 10.4 | 2.17 | 2.09 | 2.24 | -0.03 | 0.02 | 0.08 | 0.94 | 1.21 | 1.20 | 0.03 | -0.15 | 0.37 | 1.517 | 0.368 | 38.80 | 6.3 |
| 10.5 | 2.22 | 2.06 | 2.23 | -0.07 | 0.03 | 0.02 | 0.89 | 0.90 | 1.08 | -0.02 | -0.11 | 0.32 | 1.507 | 0.317 | 33.77 | 5.7 |
| 10.6 | 2.17 | 2.19 | 1.90 | 0.00 | -0.02 | 0.07 | 0.98 | 0.95 | 1.25 | -0.13 | -0.17 | 0.44 | 1.487 | 0.356 | 38.25 | 5.9 |
| 10.7 | 2.42 | 2.15 | 2.03 | 0.04 | 0.16 | -0.09 | 0.94 | 1.20 | 0.97 | -0.12 | -0.13 | 0.52 | 1.522 | 0.341 | 37.00 | 6.4 |
| 10.8 | 2.10 | 1.95 | 2.06 | 0.26 | 0.17 | -0.08 | 1.05 | 1.04 | 0.97 | 0.00 | 0.12 | 0.31 | 1.468 | 0.347 | 37.97 | 5.6 |
| 10.9 | 2.45 | 2.34 | 2.37 | 0.28 | 0.24 | 0.10 | 1.00 | 0.95 | 0.97 | 0.16 | 0.19 | 0.41 | 1.575 | 0.309 | 34.15 | 6.4 |
| 11.0 | 2.03 | 1.95 | 1.94 | -0.01 | -0.14 | -0.33 | 0.83 | 0.96 | 1.05 | 0.14 | 0.06 | 0.28 | 1.443 | 0.329 | 36.66 | 5.4 |
| 11.1 | 2.27 | 2.26 | 2.09 | 0.13 | 0.03 | -0.23 | 1.22 | 0.89 | 1.04 | 0.20 | 0.23 | 0.17 | 1.524 | 0.344 | 38.66 | 6.2 |
| 11.2 | 2.00 | 2.16 | 2.23 | 0.00 | -0.08 | -0.07 | 0.92 | 0.78 | 0.79 | 0.03 | 0.00 | 0.05 | 1.486 | 0.279 | 31.73 | 5.1 |
| 11.3 | 2.07 | 2.26 | 2.23 | -0.10 | -0.19 | -0.08 | 0.83 | 1.00 | 0.95 | 0.14 | 0.03 | 0.13 | 1.509 | 0.307 | 35.15 | 5.6 |
| 11.4 | 2.14 | 2.14 | 2.27 | -0.03 | -0.13 | -0.18 | 0.91 | 0.95 | 0.99 | -0.02 | -0.09 | 0.33 | 1.511 | 0.314 | 36.32 | 5.8 |
| 11.5 | 2.05 | 2.26 | 2.06 | 0.03 | 0.02 | -0.35 | 1.09 | 0.99 | 1.00 | -0.07 | -0.18 | 0.28 | 1.497 | 0.343 | 39.96 | 6.0 |
| 11.6 | 1.99 | 2.15 | 2.03 | -0.02 | 0.07 | -0.35 | 0.98 | 0.94 | 1.05 | 0.08 | 0.00 | 0.23 | 1.473 | 0.336 | 39.54 | 5.7 |
| 11.7 | 2.04 | 2.14 | 2.06 | -0.15 | -0.05 | -0.50 | 0.90 | 0.93 | 1.01 | 0.11 | 0.03 | 0.12 | 1.477 | 0.320 | 37.92 | 5.6 |
| 11.8 | 2.37 | 2.40 | 2.37 | -0.13 | -0.04 | -0.38 | 1.01 | 0.94 | 0.86 | -0.15 | -0.05 | -0.07 | 1.572 | 0.298 | 35.63 | 6.2 |
| 11.9 | 2.03 | 2.23 | 2.36 | 0.04 | 0.02 | -0.47 | 1.33 | 1.19 | 1.19 | -0.08 | -0.04 | -0.19 | 1.538 | 0.402 | 48.51 | 6.9 |
| 12.0 | 2.26 | 2.50 | 2.35 | 0.03 | -0.13 | -0.32 | 0.75 | 0.92 | 1.18 | 0.04 | -0.03 | -0.22 | 1.569 | 0.303 | 36.82 | 6.2 |
| 12.1 | 2.11 | 2.15 | 2.02 | 0.00 | 0.01 | -0.11 | 0.94 | 1.42 | 1.32 | -0.06 | -0.12 | -0.26 | 1.503 | 0.409 | 50.11 | 6.6 |
| 12.2 | 2.25 | 2.32 | 2.03 | 0.06 | 0.09 | -0.06 | 1.23 | 1.39 | 1.48 | -0.16 | 0.20 | -0.37 | 1.548 | 0.440 | 54.46 | 7.5 |
| 12.3 | 2.02 | 2.32 | 1.87 | 0.22 | -0.02 | -0.11 | 1.08 | 0.85 | 1.10 | -0.10 | 0.19 | -0.07 | 1.479 | 0.342 | 42.66 | 5.7 |
| 12.4 | 2.10 | 2.28 | 1.84 | 0.05 | -0.13 | 0.10 | 0.96 | 1.37 | 1.16 | 0.18 | 0.11 | -0.29 | 1.492 | 0.390 | 49.03 | 6.3 |
| 12.5 | 2.29 | 3.14 | 2.11 | 0.49 | -0.40 | -0.03 | 0.85 | 1.04 | 0.76 | -0.21 | 0.05 | -0.18 | 1.609 | 0.274 | 34.74 | 6.7 |
| 12.6 | 1.86 | 0.88 | 2.36 | -0.99 | -0.13 | 0.78 | 1.32 | 2.55 | 1.28 | 0.57 | -0.28 | -0.41 | 1.434 | 0.598 | 76.32 | 12.4 |
| 12.7 | 2.07 | 1.62 | 3.19 | -0.47 | -0.43 | 0.92 | 1.21 | 1.50 | 1.59 | -0.20 | -0.43 | 0.42 | 1.580 | 0.453 | 58.33 | 8.3 |
| 12.8 | 2.12 | 1.57 | 1.76 | -0.06 | -0.14 | 0.05 | 1.37 | 1.48 | 2.17 | -0.43 | -0.49 | 0.61 | 1.464 | 0.572 | 74.18 | 8.5 |
| 12.9 | 2.09 | 2.40 | 1.63 | 0.32 | 0.15 | -0.50 | 0.89 | 0.96 | 0.75 | 0.16 | 0.05 | 0.02 | 1.459 | 0.298 | 38.97 | 5.1 |
| 13.0 | 2.79 | 2.67 | 2.46 | -0.06 | -0.48 | 0.20 | 0.88 | 1.31 | 0.93 | 0.14 | -0.18 | 0.01 | 1.655 | 0.314 | 41.35 | 7.4 |
| 13.1 | 2.45 | 0.97 | 1.38 | 0.35 | 1.05 | -0.73 | 1.13 | 2.45 | 2.17 | 0.20 | -0.62 | 0.37 | 1.430 | 0.670 | 88.97 | 14.2 |
| 13.2 | 1.38 | 1.39 | 0.37 | 0.76 | -1.11 | -0.05 | 1.46 | 1.00 | 1.01 | -0.12 | 0.01 | -0.14 | 1.142 | 0.507 | 67.85 | 12.8 |
| 13.3 | 0.59 | -0.26 | 1.36 | -1.27 | 0.38 | 0.37 | 3.66 | 3.21 | 0.92 | 2.66 | -0.63 | -0.55 | 1.270 | 1.023 | 137.90 | 15.1 |
| 13.4 | 1.59 | 0.66 | 2.05 | -0.77 | 0.46 | 0.12 | 1.06 | 0.81 | 0.88 | -0.02 | 0.08 | 0.01 | 1.252 | 0.366 | 49.71 | 7.9 |
| 13.5 | 1.49 | 1.31 | 2.11 | -0.51 | -0.04 | 0.28 | 1.39 | 0.77 | 1.03 | -0.10 | 0.14 | 0.05 | 1.339 | 0.398 | 54.44 | 5.5 |
| 13.6 | 1.27 | 1.43 | 2.12 | -0.40 | 0.16 | -0.15 | 1.54 | 1.06 | 1.94 | -0.40 | -0.47 | 0.51 | 1.381 | 0.547 | 75.43 | 7.8 |
| 13.7 | 1.41 | 1.48 | 0.50 | -0.08 | 1.04 | -0.80 | 1.90 | 1.80 | 2.28 | -0.95 | 0.39 | -0.58 | 1.308 | 0.761 | 105.68 | 15.2 |
| 13.8 | 0.70 | 0.95 | 0.42 | 0.30 | -0.39 | 0.33 | 1.56 | 1.36 | 1.74 | -0.42 | 0.68 | -0.43 | 1.094 | 0.710 | 99.36 | 10.8 |
| 13.9 | 1.08 | 1.28 | 0.80 | 0.13 | -0.08 | 0.09 | 0.85 | 0.91 | 0.91 | -0.01 | 0.05 | 0.08 | 1.104 | 0.403 | 56.79 | 4.1 |
| 14.0 | 1.33 | 1.61 | 1.15 | 0.07 | -0.10 | 0.02 | 0.80 | 1.14 | 0.91 | 0.04 | 0.01 | 0.04 | 1.230 | 0.387 | 54.90 | 4.0 |
| 14.1 | 1.51 | 1.38 | 1.25 | 0.04 | -0.05 | 0.02 | 0.88 | 1.22 | 0.92 | 0.09 | 0.01 | 0.12 | 1.242 | 0.406 | 58.07 | 4.4 |
| 14.2 | 1.65 | 1.39 | 1.13 | 0.02 | -0.11 | -0.01 | 0.98 | 1.18 | 1.02 | 0.01 | 0.11 | -0.05 | 1.253 | 0.423 | 60.90 | 4.8 |
| 14.3 | 1.70 | 1.29 | 1.32 | -0.05 | -0.08 | 0.05 | 1.00 | 1.10 | 0.74 | 0.02 | -0.06 | 0.04 | 1.257 | 0.377 | 54.62 | 4.1 |
| 14.4 | 1.55 | 1.26 | 1.42 | -0.05 | -0.02 | -0.03 | 1.16 | 1.36 | 0.81 | 0.03 | -0.08 | -0.02 | 1.266 | 0.439 | 64.08 | 5.1 |
| 14.5 | 1.74 | 1.40 | 1.67 | -0.08 | 0.10 | -0.05 | 1.12 | 1.26 | 0.96 | 0.02 | -0.07 | 0.04 | 1.333 | 0.418 | 61.42 | 5.2 |
| 14.6 | 1.57 | 1.25 | 1.60 | -0.07 | 0.02 | -0.02 | 1.39 | 1.31 | 1.06 | -0.06 | 0.08 | -0.08 | 1.305 | 0.480 | 71.01 | 5.9 |
| 14.7 | 1.47 | 1.29 | 1.55 | -0.11 | 0.03 | -0.02 | 1.25 | 1.18 | 1.03 | 0.02 | 0.05 | -0.04 | 1.281 | 0.449 | 66.92 | 5.3 |
| 14.8 | 1.61 | 1.33 | 1.59 | -0.13 | 0.01 | 0.14 | 1.12 | 0.98 | 0.96 | -0.05 | -0.02 | 0.04 | 1.291 | 0.395 | 59.26 | 4.5 |
| 14.9 | 1.60 | 1.24 | 1.61 | -0.10 | 0.03 | -0.03 | 1.22 | 1.10 | 1.01 | 0.03 | 0.06 | 0.04 | 1.291 | 0.430 | 64.91 | 5.1 |
| 15.0 | 1.57 | 1.23 | 1.70 | -0.10 | 0.00 | -0.03 | 1.13 | 0.88 | 1.05 | -0.05 | 0.00 | 0.09 | 1.287 | 0.396 | 60.23 | 4.5 |
| 15.1 | 1.57 | 1.30 | 1.50 | -0.11 | 0.01 | -0.05 | 1.20 | 0.92 | 1.07 | -0.04 | 0.00 | -0.02 | 1.277 | 0.417 | 63.81 | 4.7 |
| 15.2 | 1.57 | 1.42 | 1.60 | -0.12 | 0.08 | -0.04 | 1.21 | 0.86 | 1.13 | -0.10 | -0.01 | 0.04 | 1.302 | 0.409 | 63.01 | 4.7 |
| 15.3 | 1.63 | 1.46 | 1.61 | -0.07 | -0.01 | -0.02 | 1.19 | 0.88 | 1.12 | -0.15 | 0.02 | 0.02 | 1.315 | 0.404 | 62.66 | 4.8 |
| 15.4 | 1.66 | 1.53 | 1.55 | 0.01 | 0.01 | -0.10 | 1.24 | 0.91 | 1.19 | -0.12 | -0.03 | -0.01 | 1.326 | 0.421 | 65.73 | 5.1 |
| 15.5 | 1.56 | 1.61 | 1.61 | 0.00 | 0.01 | 0.06 | 1.21 | 0.91 | 1.14 | -0.07 | 0.01 | 0.03 | 1.328 | 0.409 | 64.31 | 4.9 |
| 15.6 | 1.54 | 1.53 | 1.43 | -0.03 | 0.08 | -0.04 | 1.30 | 0.98 | 1.12 | -0.08 | 0.02 | 0.04 | 1.300 | 0.436 | 68.87 | 5.1 |
| 15.7 | 1.65 | 1.68 | 1.54 | 0.00 | 0.08 | 0.02 | 1.29 | 1.06 | 1.23 | -0.16 | 0.06 | 0.03 | 1.348 | 0.443 | 70.42 | 5.6 |
| 15.8 | 1.60 | 1.55 | 1.56 | 0.08 | 0.05 | -0.03 | 1.40 | 1.07 | 1.17 | -0.08 | 0.10 | 0.02 | 1.332 | 0.455 | 72.84 | 5.6 |
| 15.9 | 1.54 | 1.55 | 1.53 | 0.02 | 0.02 | -0.06 | 1.51 | 1.08 | 1.36 | -0.02 | 0.06 | 0.03 | 1.335 | 0.494 | 79.57 | 6.3 |
| 16.0 | 1.54 | 1.57 | 1.50 | 0.06 | -0.02 | -0.04 | 1.50 | 1.13 | 1.37 | -0.11 | 0.05 | 0.06 | 1.335 | 0.500 | 81.04 | 6.4 |
| 16.1 | 1.37 | 1.63 | 1.36 | 0.05 | -0.04 | -0.07 | 1.64 | 1.24 | 1.41 | -0.05 | 0.10 | 0.05 | 1.321 | 0.542 | 88.49 | 7.1 |
| 16.2 | 1.27 | 1.63 | 1.37 | 0.05 | 0.01 | -0.02 | 1.49 | 1.31 | 1.42 | -0.07 | 0.04 | 0.07 | 1.308 | 0.536 | 88.00 | 6.9 |
| 16.3 | 1.25 | 1.48 | 1.29 | 0.06 | -0.03 | -0.06 | 1.59 | 1.33 | 1.35 | -0.06 | 0.06 | 0.06 | 1.283 | 0.554 | 91.60 | 7.1 |
| 16.4 | 1.18 | 1.35 | 1.24 | 0.07 | -0.06 | 0.01 | 1.58 | 1.37 | 1.35 | -0.08 | 0.08 | 0.00 | 1.257 | 0.571 | 94.85 | 7.3 |
| 16.5 | 1.25 | 1.45 | 1.28 | 0.09 | -0.09 | -0.05 | 1.64 | 1.38 | 1.31 | -0.05 | 0.06 | 0.03 | 1.282 | 0.563 | 94.22 | 7.3 |
| 16.6 | 0.89 | 1.35 | 1.16 | 0.08 | -0.07 | -0.09 | 1.52 | 1.40 | 1.31 | 0.00 | 0.00 | -0.02 | 1.215 | 0.581 | 97.72 | 7.5 |
| 16.7 | 0.85 | 1.25 | 1.15 | 0.11 | -0.06 | -0.04 | 1.61 | 1.64 | 1.41 | 0.04 | 0.00 | 0.04 | 1.220 | 0.637 | 107.88 | 8.7 |
| 16.8 | 0.76 | 1.05 | 1.04 | 0.09 | -0.07 | -0.04 | 1.38 | 1.44 | 1.47 | -0.04 | 0.01 | -0.06 | 1.154 | 0.620 | 105.62 | 8.3 |
| 16.9 | 0.75 | 1.06 | 0.94 | 0.09 | -0.07 | -0.04 | 1.31 | 1.33 | 1.34 | 0.03 | 0.00 | 0.03 | 1.124 | 0.588 | 100.77 | 7.6 |
| 17.0 | 0.81 | 1.08 | 0.91 | 0.09 | -0.05 | -0.08 | 1.18 | 1.17 | 1.13 | 0.05 | 0.02 | 0.00 | 1.101 | 0.526 | 90.68 | 6.2 |
| 17.1 | 0.83 | 1.13 | 0.98 | 0.03 | -0.08 | -0.08 | 1.23 | 1.26 | 1.15 | 0.01 | 0.02 | -0.01 | 1.126 | 0.539 | 93.37 | 6.5 |
| 17.2 | 0.74 | 1.08 | 0.93 | 0.05 | -0.09 | -0.10 | 1.07 | 1.17 | 1.02 | 0.08 | 0.00 | -0.01 | 1.080 | 0.502 | 87.57 | 5.8 |
| 17.3 | 0.87 | 1.10 | 0.97 | 0.05 | -0.03 | -0.06 | 1.14 | 1.31 | 1.14 | 0.06 | -0.07 | -0.07 | 1.123 | 0.531 | 93.14 | 6.2 |
| 17.4 | 0.84 | 1.04 | 0.93 | -0.05 | -0.05 | -0.03 | 1.06 | 1.28 | 1.09 | 0.05 | -0.06 | -0.03 | 1.099 | 0.520 | 91.72 | 6.0 |
| 17.5 | 0.83 | 0.93 | 0.93 | 0.01 | -0.02 | -0.06 | 1.06 | 1.31 | 0.98 | 0.04 | -0.07 | -0.04 | 1.079 | 0.518 | 91.96 | 6.0 |
| 18.0 | 0.87 | 0.98 | 1.03 | -0.04 | -0.01 | 0.00 | 0.92 | 1.01 | 1.01 | -0.03 | -0.04 | 0.01 | 1.081 | 0.454 | 82.91 | 4.7 |
| 18.5 | 1.01 | 0.95 | 0.95 | 0.03 | -0.01 | 0.05 | 0.78 | 1.03 | 0.85 | -0.02 | 0.01 | -0.02 | 1.069 | 0.416 | 78.03 | 4.0 |
| 19.0 | 1.02 | 0.99 | 1.14 | -0.02 | -0.05 | -0.06 | 0.88 | 0.90 | 0.87 | 0.04 | 0.01 | -0.01 | 1.100 | 0.401 | 77.32 | 3.8 |
| 19.5 | 1.04 | 1.01 | 1.07 | -0.03 | 0.00 | -0.02 | 0.78 | 0.88 | 0.89 | 0.02 | -0.02 | -0.02 | 1.091 | 0.390 | 77.03 | 3.5 |
| 20.0 | 1.11 | 0.99 | 1.01 | -0.04 | -0.01 | 0.04 | 0.78 | 0.80 | 0.81 | -0.01 | -0.02 | -0.01 | 1.084 | 0.368 | 74.52 | 3.2 |
| 20.5 | 1.16 | 1.11 | 1.12 | 0.00 | 0.05 | 0.01 | 0.84 | 0.78 | 0.89 | -0.06 | -0.01 | 0.00 | 1.126 | 0.372 | 77.24 | 3.3 |
| 21.0 | 1.16 | 1.19 | 1.13 | 0.06 | -0.01 | 0.03 | 0.90 | 0.90 | 0.84 | 0.01 | -0.02 | 0.05 | 1.144 | 0.386 | 82.17 | 3.6 |
| 21.5 | 0.98 | 1.09 | 1.10 | 0.02 | -0.02 | -0.01 | 0.99 | 1.03 | 0.99 | 0.04 | -0.02 | 0.06 | 1.120 | 0.446 | 97.26 | 4.6 |
| 22.0 | 1.02 | 1.07 | 1.10 | -0.03 | 0.03 | -0.05 | 0.98 | 0.96 | 0.99 | 0.02 | 0.00 | 0.02 | 1.120 | 0.436 | 97.28 | 4.4 |
| 22.5 | 0.98 | 1.02 | 0.96 | 0.02 | -0.04 | -0.03 | 1.04 | 1.06 | 1.06 | 0.00 | 0.00 | -0.01 | 1.102 | 0.477 | 108.77 | 5.1 |
| 23.0 | 0.90 | 0.95 | 0.98 | -0.02 | 0.02 | -0.01 | 0.99 | 1.00 | 1.01 | 0.03 | -0.03 | -0.03 | 1.077 | 0.465 | 108.48 | 4.9 |
| 23.5 | 0.85 | 0.89 | 0.85 | -0.02 | 0.04 | -0.04 | 0.95 | 1.02 | 1.00 | 0.02 | 0.00 | 0.01 | 1.042 | 0.474 | 112.79 | 5.2 |
| 24.0 | 0.74 | 0.78 | 0.85 | -0.02 | -0.02 | -0.06 | 0.93 | 1.06 | 1.04 | -0.02 | -0.02 | 0.04 | 1.019 | 0.496 | 120.58 | 5.7 |
| 24.5 | 0.72 | 0.62 | 0.71 | -0.02 | 0.01 | 0.00 | 0.91 | 0.92 | 1.03 | -0.03 | -0.01 | -0.03 | 0.964 | 0.495 | 122.89 | 6.0 |
| 25.0 | 0.71 | 0.68 | 0.73 | -0.01 | 0.00 | -0.05 | 1.02 | 0.85 | 0.96 | 0.00 | 0.03 | 0.00 | 0.971 | 0.486 | 123.03 | 5.8 |

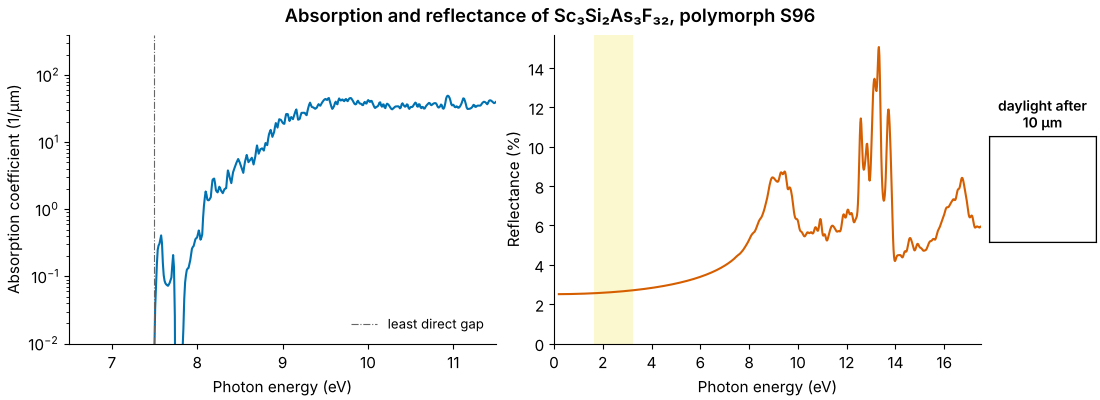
The absorption coefficient of the mean permittivity (left), and the reflectance face on as a mean over polarisations, smoothed by 0.05 eV (middle), moved up by 1.76 eV to HSE06's gap. Yellow marks the visible range. The square is the colour of daylight after 10 µm of the crystal, with no loss to reflection.

Daylight that has passed 10 µm of the crystal has the CIELAB coordinates L* 100, a* 0, b* 0, which is colourless. With no shift it has L* 100, a* 0, b* 0, which is colourless. Daylight and the eye are the CIE's standards, D65 and the observer of 1931.

These are the most prominent peaks of the mean ε₂ between bands below 17 eV, after smoothing by 0.1 eV. The shares are those of the transitions within 0.25 eV of each, by the shells on which they start and end.

| Energy (eV) | ε₂ | Largest shares |
| --- | --- | --- |
| 9.56 | 1.32 | F p → Sc d 59%, F p → F p 22% and F p → As s 12% |
| 13.18 | 1.96 | F p → Sc d 34%, F p → F p 24% and F p → As s 9% |
| 13.68 | 1.65 | F p → F p 27%, F p → Sc d 25% and F p → F s 10% |
| 16.64 | 1.48 | F p → F p 36%, F p → As p 29% and F p → F s 9% |

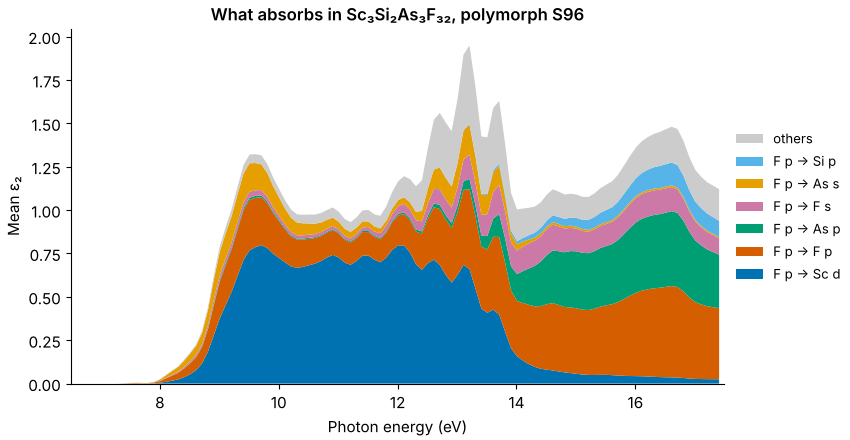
The mean ε₂, moved up by 1.76 eV to HSE06's gap, smoothed by 0.1 eV and split by the shells on which its transitions start and end. The shares are those at the coarser mesh's points, by the states' weights in the atoms' spheres.

#### Energy loss and films

A fast electron loses energy in proportion to −Im(1/ε), which peaks at a plasmon, where ε₁ passes through zero. A peak at which ε₁ stays far from zero comes from transitions between bands, and the main plasmon can lie above the range shown. Local fields, which are left out, move such peaks, and transitions above 30 eV count here only by their static part. The curve is highest near the end of its range, and isn't reliable there, since local fields can damp such a rise strongly and the calculated bands are running out.

A free-standing film of thickness d passes the share |(1 − r²) e^(iδ) / (1 − r² e^(2iδ))|² of the light, with r = (√ε − 1)/(√ε + 1) and δ = 2π √ε d/λ. The table gives it in %, for the mean permittivity.

| Wavelength (nm) | 50 nm | 200 nm | 1000 nm |
| --- | --- | --- | --- |
| 193 | 93.3 | 99.7 | 94.5 |
| 248 | 89.1 | 92.3 | 88.6 |
| 355 | 90.6 | 90.1 | 98.2 |
| 405 | 91.9 | 91.2 | 98.3 |
| 486 | 93.7 | 98.0 | 93.5 |
| 589 | 95.3 | 99.6 | 93.3 |
| 656 | 96.1 | 97.6 | 96.0 |
| 1064 | 98.4 | 90.4 | 91.1 |
| 1550 | 99.2 | 92.1 | 95.8 |
| 2500 | 99.7 | 95.9 | 99.0 |

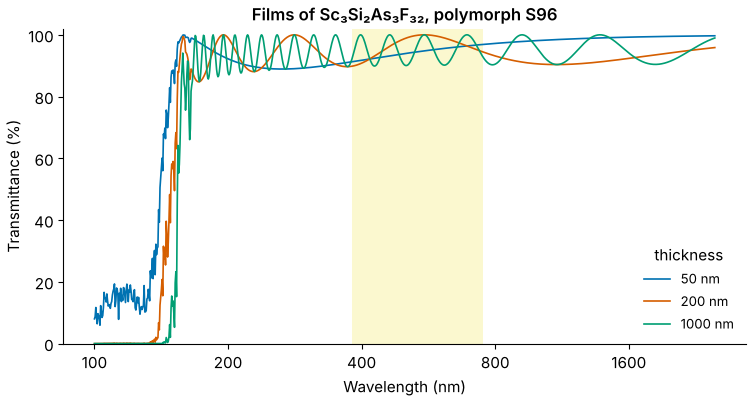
The transmittance of free-standing films of fine grains, with their interference fringes, moved up by 1.76 eV to HSE06's gap. Yellow marks the visible range.

#### Refractive index

Under the gap the principal indices are the roots of the tensor's eigenvalues, and the birefringence is the greatest less the least. The lattice's part, which lowers the index in the infrared, is left out.

| Wavelength (nm) | Least | Middle | Greatest | Mean | Birefringence |
| --- | --- | --- | --- | --- | --- |
| 193 | 1.452 | 1.466 | 1.485 | 1.468 | 0.033 |
| 248 | 1.411 | 1.422 | 1.437 | 1.423 | 0.026 |
| 355 | 1.386 | 1.396 | 1.409 | 1.397 | 0.023 |
| 405 | 1.381 | 1.391 | 1.404 | 1.392 | 0.022 |
| 486 | 1.377 | 1.386 | 1.398 | 1.387 | 0.022 |
| 589 | 1.373 | 1.383 | 1.395 | 1.384 | 0.021 |
| 656 | 1.372 | 1.381 | 1.393 | 1.382 | 0.021 |
| 1064 | 1.369 | 1.378 | 1.389 | 1.379 | 0.021 |
| 1550 | 1.368 | 1.377 | 1.388 | 1.377 | 0.020 |
| 2500 | 1.367 | 1.376 | 1.387 | 1.377 | 0.020 |
| 5000 | 1.367 | 1.376 | 1.387 | 1.377 | 0.020 |

The Abbe number is (n₅₈₉ − 1)/(n₄₈₆ − n₆₅₆) = 0.3835/0.00485 = 79. Infrared phonons and excitons, which are missing, would both lower it.

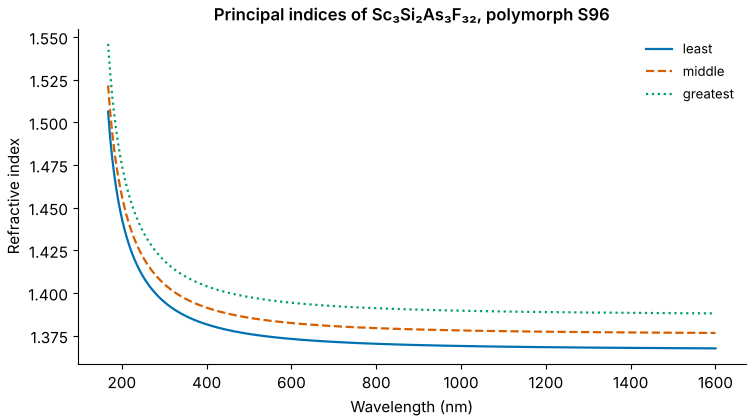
The three principal refractive indices where the crystal doesn't absorb by direct transitions, moved up by 1.76 eV to HSE06's gap. The lattice's part is left out.

Up to 5.62 eV the mean permittivity fits Sellmeier's form n² = 1.3550 + 0.5399 λ²/(λ² − 0.01199), with λ in µm, and misses by 7.3e-05 as a root mean square. From it come the group index, n − λ dn/dλ, and the dispersion of the group velocity, λ³/(2πc²) d²n/dλ². The lattice's part, which turns the dispersion negative in the infrared, is left out.

| Wavelength (nm) | Index | Group index | Dispersion (fs²/mm) |
| --- | --- | --- | --- |
| 248 | 1.423 | 1.537 | 195 |
| 355 | 1.397 | 1.442 | 96 |
| 405 | 1.392 | 1.425 | 78 |
| 486 | 1.387 | 1.409 | 60 |
| 589 | 1.384 | 1.398 | 47 |
| 656 | 1.382 | 1.394 | 42 |
| 1064 | 1.379 | 1.383 | 24 |
| 1550 | 1.378 | 1.380 | 16 |
| 2500 | 1.377 | 1.378 | 10 |

#### Excitons

The gap is indirect, so this is the exciton between the two band edges, and not the one that light makes directly. The band structure's run gave the edges' curvatures along x, y and z, as inverse masses in units of the free electron's: 0.068, 0.010, 0.005 for holes and 0.304, 0.189, 0.273 for electrons. Their means are 0.028 and 0.255, so the reduced mass is μ = 1/(0.028 + 0.255) = 3.534. With the electronic permittivity ε = 1.89, the hydrogen model binds an exciton by 13.606 eV × μ/ε² = 13391 meV, at a radius of 0.529 Å × ε/μ = 0.3 Å. That radius is under 8 Å, the least at which the model is trusted here, so the number only says that the exciton is tightly bound.

#### Error bars

Each value was found again from the coarser mesh's spectrum, and with the gap raised by its own error bar. Its error bar is the root of the sum of the two changes' squares. That covers the sampling of the Brillouin zone alone. The last column has each value with r²SCAN+rVV10's own gap, and so shows how much it hangs on the functional. Neither covers excitons, local fields or the lattice's motion.

|  | Finer mesh | Coarser mesh | Gap raised by its error bar | ± | With no shift |
| --- | --- | --- | --- | --- | --- |
| Mean electronic permittivity after the shift | 1.895 | 1.893 | 1.895 | 0.002 | 2.010 |
| Least principal permittivity | 1.868 | 1.869 | 1.868 | 0.001 | 1.978 |
| Greatest principal permittivity | 1.924 | 1.921 | 1.924 | 0.003 | 2.046 |
| Mean index at 589 nm | 1.3835 | 1.3830 | 1.3835 | 0.0006 | 1.4291 |
| Birefringence at 589 nm without local fields | 0.0212 | 0.0200 | 0.0212 | 0.0012 | 0.0257 |
| Abbe number | 79.0 | 79.1 | 79.0 | 0.1 | 54.4 |
| Energy at which absorption first reaches 1 per µm (eV) | 8.075 | 8.070 | 8.076 | 0.005 | 6.324 |
| Absorption 0.5 eV above the least direct gap (1/µm) | 0.38 | 0.40 | 0.37 | 0.02 | 0.29 |
| Absorption 1 eV above the least direct gap (1/µm) | 5.02 | 6.18 | 5.02 | 1.16 | 3.95 |
| Reflectance at 589 nm (%) | 2.59 | 2.58 | 2.59 | 0.01 | 3.12 |

The error bar of HSE06's gaps is the 0.0008 eV between its two meshes, and covers the mesh alone.

#### Limits

The least gap is 0.05 eV under the least direct one, and absorption between the two, which needs a phonon, is left out.

The shift rests on HSE06. Another hybrid can give another gap, which the error bars don't cover.

The exciton's radius is too small for the hydrogen model, so its binding is only a rough size.

Local fields differ between the axes, so they can change the birefringence by far more than its error bar here. A self-consistent response to a field includes them, and this spectrum doesn't.

HSE06's gap may not have fully settled, since a run with more cycles gives a slightly different one. The error bars don't cover that.



Further known sources of error: the limited number of empty bands; the electrons' incomplete convergence.

## Carrier masses of Sc3Si2As3F32 (S96)

The bands are VASP's, in r²SCAN, with a Hubbard U where the polymorph has one.

The values are those of state S96, which stands for the polymorph.

### The bands

The cell, in Å, is the one relaxed in r²SCAN+rVV10, with 40 atoms. Tensors below are in its Cartesian frame, directions in square brackets are the nearest short multiples of its vectors, within 8°, and k-points are fractions of its reciprocal vectors.

```
    4.9151     0.0038     0.0359
    1.0807     9.6910     0.0533
    2.5313     0.0008    11.4116
```

The density was found in r²SCAN without spin–orbit coupling, in VASP, with plane waves to 500 eV on a 6×3×3 mesh. rVV10, which serves the forces, is left out.

VASP printed these iterations, with the energy, its change and the residuals:

```
       N       E                     dE             d eps       ncg     rms          rms(c)
DAV:   1    -0.326826575218E+03   -0.32683E+03   -0.72839E+00 17472   0.173E+01    0.411E+00
DAV:   2    -0.326607050822E+03    0.21952E+00   -0.84060E-01 18952   0.710E+00    0.256E+00
DAV:   3    -0.326606017758E+03    0.10331E-02   -0.14630E-01 19464   0.237E+00    0.138E+00
DAV:   4    -0.326606708368E+03   -0.69061E-03   -0.30505E-02 18896   0.148E+00    0.343E-01
DAV:   5    -0.326605049350E+03    0.16590E-02   -0.95559E-03 20048   0.727E-01    0.111E-01
DAV:   6    -0.326605253371E+03   -0.20402E-03   -0.16158E-03 18296   0.299E-01    0.601E-02
DAV:   7    -0.326605140703E+03    0.11267E-03   -0.91770E-05  8784   0.127E-01    0.281E-02
DAV:   8    -0.326605110944E+03    0.29759E-04   -0.87445E-05  7472   0.105E-01    0.127E-02
DAV:   9    -0.326605089943E+03    0.21001E-04   -0.90279E-05  7416   0.822E-02    0.723E-03
DAV:  10    -0.326605086034E+03    0.39090E-05   -0.38905E-05  7256   0.661E-02
   1 F= -.32660509E+03 E0= -.32660509E+03  d E =-.801538E-29
```

Transport needs the bands' slopes within a few kT of each edge, which a uniform mesh smooths over where a valley is narrow. So the levels were found on an 8×4×4 mesh. No band bends sharply enough near an edge to need a finer spacing there. The mesh has 68 distinct k-points. 24 valence and 7 conduction bands come within 1.2 eV of the edges, and BoltzTraP2 fitted each by a Fourier series that reaches 84 Å in real space. The density, the levels and the fit took 3261 s on 16 CPUs (AMD EPYC).

These are the levels in eV that VASP returned at those k-points, beginning with the nearest to either edge. V1 is the highest valence level and C1 the lowest conduction level.

| k | V3 | V2 | V1 | C1 | C2 | C3 |
| --- | --- | --- | --- | --- | --- | --- |
| (0.5, 0, 0.5) | −2.8465 | −2.6182 | −2.4812 | 3.3483 | 3.7287 | 3.9464 |
| (0, 0, 0) | −2.8640 | −2.6006 | −2.5358 | 3.2119 | 3.7544 | 3.8841 |
| (0.5, 0, 0.25) | −2.8470 | −2.6180 | −2.4813 | 3.3487 | 3.7273 | 3.9489 |
| (0.5, 0, 0) | −2.8477 | −2.6181 | −2.4816 | 3.3489 | 3.7260 | 3.9515 |
| (0.5, 0.25, 0.5) | −2.8469 | −2.6184 | −2.4816 | 3.3467 | 3.7343 | 3.9488 |
| (0.5, 0.25, −0.25) | −2.8476 | −2.6188 | −2.4819 | 3.3464 | 3.7342 | 3.9503 |
| (0.5, 0.25, 0.25) | −2.8474 | −2.6185 | −2.4820 | 3.3469 | 3.7322 | 3.9499 |
| (0.5, 0.25, 0) | −2.8480 | −2.6189 | −2.4821 | 3.3467 | 3.7323 | 3.9515 |
| (0.5, 0.5, 0.5) | −2.8477 | −2.6190 | −2.4823 | 3.3449 | 3.7398 | 3.9512 |
| (0.5, 0.5, 0.25) | −2.8481 | −2.6196 | −2.4826 | 3.3446 | 3.7391 | 3.9513 |
| (0.5, 0.5, 0) | −2.8484 | −2.6197 | −2.4827 | 3.3445 | 3.7386 | 3.9516 |
| (0.375, 0, 0.5) | −2.8573 | −2.6154 | −2.4883 | 3.3331 | 3.7260 | 3.9401 |
| (0.375, 0, −0.25) | −2.8578 | −2.6156 | −2.4884 | 3.3316 | 3.7287 | 3.9410 |
| (0.375, 0, 0) | −2.8580 | −2.6154 | −2.4889 | 3.3314 | 3.7252 | 3.9459 |
| (0.375, 0, 0.25) | −2.8574 | −2.6151 | −2.4889 | 3.3329 | 3.7226 | 3.9448 |
| (0.375, 0.25, −0.25) | −2.8580 | −2.6165 | −2.4889 | 3.3269 | 3.7328 | 3.9443 |
| (0.375, −0.25, 0.5) | −2.8578 | −2.6152 | −2.4889 | 3.3347 | 3.7301 | 3.9411 |
| (0.375, 0.25, 0.5) | −2.8577 | −2.6164 | −2.4891 | 3.3285 | 3.7299 | 3.9421 |
| (0.375, −0.25, −0.25) | −2.8580 | −2.6154 | −2.4891 | 3.3340 | 3.7310 | 3.9410 |
| (0.375, −0.25, 0.25) | −2.8576 | −2.6154 | −2.4893 | 3.3345 | 3.7289 | 3.9423 |
| (0.375, 0.25, 0) | −2.8583 | −2.6164 | −2.4894 | 3.3259 | 3.7299 | 3.9481 |
| (0.375, 0.25, 0.25) | −2.8579 | −2.6162 | −2.4895 | 3.3275 | 3.7272 | 3.9459 |
| (0.375, 0.5, 0.5) | −2.8579 | −2.6162 | −2.4895 | 3.3302 | 3.7342 | 3.9432 |
| (0.375, −0.25, 0) | −2.8580 | −2.6157 | −2.4895 | 3.3338 | 3.7299 | 3.9422 |
| (0.375, 0.5, −0.25) | −2.8583 | −2.6165 | −2.4896 | 3.3292 | 3.7350 | 3.9443 |
| (0.375, 0.5, 0.25) | −2.8578 | −2.6165 | −2.4899 | 3.3294 | 3.7337 | 3.9434 |
| (0.375, 0.5, 0) | −2.8584 | −2.6167 | −2.4900 | 3.3284 | 3.7346 | 3.9445 |
| (0, 0.25, 0) | −2.8641 | −2.6008 | −2.5359 | 3.2256 | 3.7619 | 3.8789 |
| (0, 0, 0.25) | −2.8642 | −2.6004 | −2.5358 | 3.2276 | 3.7466 | 3.8749 |
| (0, 0.25, 0.25) | −2.8638 | −2.6005 | −2.5359 | 3.2361 | 3.7587 | 3.8739 |
| (0.125, 0, 0) | −2.8699 | −2.6029 | −2.5266 | 3.2371 | 3.7414 | 3.8969 |
| (0.25, 0, 0.5) | −2.8743 | −2.6093 | −2.5065 | 3.2976 | 3.7212 | 3.9169 |
| (0.25, 0, −0.25) | −2.8733 | −2.6092 | −2.5066 | 3.2927 | 3.7314 | 3.9158 |
| (0.25, 0, 0.25) | −2.8735 | −2.6089 | −2.5068 | 3.2929 | 3.7172 | 3.9259 |
| (0.25, 0.25, 0.5) | −2.8728 | −2.6102 | −2.5069 | 3.2930 | 3.7268 | 3.9155 |
| (0.25, −0.25, 0.5) | −2.8740 | −2.6087 | −2.5069 | 3.3006 | 3.7304 | 3.9187 |
| (0.25, 0, 0) | −2.8726 | −2.6088 | −2.5070 | 3.2881 | 3.7268 | 3.9253 |
| (0.25, 0.25, −0.25) | −2.8725 | −2.6101 | −2.5070 | 3.2894 | 3.7330 | 3.9176 |
| (0.25, −0.25, −0.25) | −2.8737 | −2.6089 | −2.5070 | 3.2968 | 3.7374 | 3.9169 |
| (0.25, −0.25, 0.25) | −2.8727 | −2.6088 | −2.5072 | 3.2976 | 3.7294 | 3.9213 |
| (0.25, 0.25, 0.25) | −2.8733 | −2.6101 | −2.5073 | 3.2873 | 3.7252 | 3.9222 |
| (0.25, 0.25, 0) | −2.8728 | −2.6099 | −2.5074 | 3.2837 | 3.7313 | 3.9244 |
| (0.25, 0.5, 0.5) | −2.8725 | −2.6100 | −2.5074 | 3.2960 | 3.7358 | 3.9174 |
| (0.25, −0.25, 0) | −2.8726 | −2.6089 | −2.5074 | 3.2939 | 3.7363 | 3.9196 |
| (0.25, 0.5, −0.25) | −2.8730 | −2.6098 | −2.5075 | 3.2933 | 3.7389 | 3.9188 |
| (0.25, 0.5, 0) | −2.8729 | −2.6099 | −2.5079 | 3.2893 | 3.7407 | 3.9187 |
| (0.25, 0.5, 0.25) | −2.8726 | −2.6102 | −2.5079 | 3.2919 | 3.7377 | 3.9173 |
| (0, 0.5, 0) | −2.8640 | −2.6010 | −2.5362 | 3.2392 | 3.7710 | 3.8730 |
| (0, 0.25, −0.25) | −2.8635 | −2.6005 | −2.5359 | 3.2394 | 3.7514 | 3.8731 |
| (0.125, 0.25, 0) | −2.8703 | −2.6037 | −2.5268 | 3.2408 | 3.7488 | 3.8933 |
| (0, 0, 0.5) | −2.8645 | −2.6003 | −2.5357 | 3.2439 | 3.7371 | 3.8666 |
| (0, 0.5, 0.25) | −2.8632 | −2.6007 | −2.5362 | 3.2476 | 3.7643 | 3.8716 |
| (0.125, 0, 0.25) | −2.8712 | −2.6030 | −2.5265 | 3.2477 | 3.7262 | 3.8970 |
| (0.125, 0.25, 0.25) | −2.8702 | −2.6037 | −2.5267 | 3.2481 | 3.7407 | 3.8923 |
| (0.125, 0, −0.25) | −2.8701 | −2.6029 | −2.5265 | 3.2496 | 3.7447 | 3.8822 |
| (0.125, −0.25, 0) | −2.8698 | −2.6028 | −2.5268 | 3.2497 | 3.7519 | 3.8915 |
| (0, 0.25, 0.5) | −2.8634 | −2.6002 | −2.5360 | 3.2502 | 3.7473 | 3.8686 |
| (0.125, 0.25, −0.25) | −2.8695 | −2.6035 | −2.5267 | 3.2530 | 3.7468 | 3.8841 |
| (0.125, 0.5, 0) | −2.8702 | −2.6037 | −2.5272 | 3.2530 | 3.7602 | 3.8873 |
| (0, 0.5, 0.5) | −2.8625 | −2.6002 | −2.5367 | 3.2561 | 3.7574 | 3.8702 |
| (0.125, 0, 0.5) | −2.8714 | −2.6032 | −2.5265 | 3.2606 | 3.7276 | 3.8838 |
| (0.125, 0.25, 0.5) | −2.8695 | −2.6036 | −2.5267 | 3.2605 | 3.7379 | 3.8835 |
| (0.125, −0.25, 0.5) | −2.8709 | −2.6027 | −2.5267 | 3.2668 | 3.7390 | 3.8862 |
| (0.125, −0.25, 0.25) | −2.8702 | −2.6030 | −2.5268 | 3.2585 | 3.7384 | 3.8925 |
| (0.125, −0.25, −0.25) | −2.8706 | −2.6025 | −2.5268 | 3.2577 | 3.7534 | 3.8845 |
| (0.125, 0.5, −0.25) | −2.8700 | −2.6032 | −2.5271 | 3.2608 | 3.7555 | 3.8863 |
| (0.125, 0.5, 0.25) | −2.8694 | −2.6037 | −2.5272 | 3.2585 | 3.7543 | 3.8866 |
| (0.125, 0.5, 0.5) | −2.8692 | −2.6035 | −2.5272 | 3.2665 | 3.7493 | 3.8857 |

BoltzTraP2 returned −2.4812 eV for the valence band's top and 3.2119 eV for the conduction band's bottom. Their difference is a gap of 5.693 eV, against 5.689 eV in the run that relaxed the cell, which had rVV10 and other settings. A semilocal gap is too narrow, and a hybrid functional widens it by mixing in exact exchange. In separate runs in our DFT code, the dielectric-dependent hybrid of r²SCAN made this state's gap 6.150 eV wider than r²SCAN did, so for transport the two sides were moved that much further apart. That matters only for carriers that heat excites across it, and leaves the masses as they are.

A series can swing between its points, so 40 further k-points beside the edges were calculated and kept out of the fit:

| k | V1 calculated | V1 fitted | C1 calculated | C1 fitted |
| --- | --- | --- | --- | --- |
| (0.004, −0.018, −0.011) | −2.5358 | −2.5358 | 3.2120 | 3.2121 |
| (−0.02, −0.013, 0.028) | −2.5355 | −2.5355 | 3.2128 | 3.2130 |
| (−0.012, 0.048, −0.071) | −2.5357 | −2.5357 | 3.2145 | 3.2147 |
| (−0.051, 0.088, 0.057) | −2.5342 | −2.5341 | 3.2204 | 3.2208 |
| (0.004, −0.018, 0.239) | −2.5357 | −2.5358 | 3.2268 | 3.2268 |
| (−0.02, −0.013, 0.278) | −2.5356 | −2.5355 | 3.2313 | 3.2313 |
| (−0.012, 0.048, 0.179) | −2.5357 | −2.5357 | 3.2214 | 3.2216 |
| (−0.051, 0.088, 0.307) | −2.5342 | −2.5341 | 3.2386 | 3.2388 |
| (0.004, 0.232, −0.011) | −2.5359 | −2.5359 | 3.2240 | 3.2241 |
| (−0.02, 0.237, 0.028) | −2.5357 | −2.5356 | 3.2258 | 3.2259 |
| (−0.012, 0.298, −0.071) | −2.5360 | −2.5359 | 3.2318 | 3.2319 |
| (−0.051, 0.338, 0.057) | −2.5345 | −2.5344 | 3.2379 | 3.2378 |
| (0.004, 0.232, 0.239) | −2.5358 | −2.5359 | 3.2340 | 3.2340 |
| (−0.02, 0.237, 0.278) | −2.5356 | −2.5357 | 3.2388 | 3.2390 |
| (−0.012, 0.298, 0.179) | −2.5358 | −2.5359 | 3.2353 | 3.2353 |
| (−0.051, 0.338, 0.307) | −2.5345 | −2.5345 | 3.2496 | 3.2496 |
| (0.129, −0.018, −0.011) | −2.5262 | −2.5261 | 3.2391 | 3.2390 |
| (0.105, −0.013, 0.028) | −2.5291 | −2.5291 | 3.2308 | 3.2309 |
| (0.113, 0.048, −0.071) | −2.5281 | −2.5282 | 3.2339 | 3.2339 |
| (0.074, 0.088, 0.057) | −2.5324 | −2.5324 | 3.2218 | 3.2221 |
| (−0.496, −0.018, −0.011) | −2.4816 | −2.4816 | 3.3488 | 3.3489 |
| (0.48, −0.013, 0.028) | −2.4818 | −2.4818 | 3.3485 | 3.3485 |
| (0.488, 0.048, −0.071) | −2.4817 | −2.4816 | 3.3483 | 3.3484 |
| (0.449, 0.088, 0.057) | −2.4830 | −2.4830 | 3.3445 | 3.3446 |
| (−0.496, −0.018, 0.239) | −2.4814 | −2.4813 | 3.3486 | 3.3486 |
| (0.48, −0.013, 0.278) | −2.4815 | −2.4815 | 3.3484 | 3.3484 |
| (0.488, 0.048, 0.179) | −2.4816 | −2.4816 | 3.3484 | 3.3485 |
| (0.449, 0.088, 0.307) | −2.4827 | −2.4828 | 3.3450 | 3.3450 |
| (−0.496, −0.018, 0.489) | −2.4813 | −2.4812 | 3.3483 | 3.3483 |
| (0.48, −0.013, −0.472) | −2.4814 | −2.4814 | 3.3480 | 3.3479 |
| (0.488, 0.048, 0.429) | −2.4813 | −2.4813 | 3.3482 | 3.3481 |
| (0.449, 0.088, −0.443) | −2.4825 | −2.4824 | 3.3444 | 3.3445 |
| (−0.496, 0.232, −0.011) | −2.4822 | −2.4820 | 3.3470 | 3.3470 |
| (0.48, 0.237, 0.028) | −2.4824 | −2.4822 | 3.3456 | 3.3457 |
| (0.488, 0.298, −0.071) | −2.4823 | −2.4823 | 3.3452 | 3.3453 |
| (0.449, 0.338, 0.057) | −2.4839 | −2.4837 | 3.3411 | 3.3412 |
| (−0.496, 0.232, 0.489) | −2.4815 | −2.4815 | 3.3470 | 3.3470 |
| (0.48, 0.237, −0.472) | −2.4817 | −2.4818 | 3.3458 | 3.3458 |
| (0.488, 0.298, 0.429) | −2.4820 | −2.4819 | 3.3458 | 3.3458 |
| (0.449, 0.338, −0.443) | −2.4834 | −2.4833 | 3.3415 | 3.3417 |

Over all the bands, weighted by how near each level is to its edge, the root mean square miss is 0.1 meV. The series doesn't overshoot the calculated edges.

### Valleys and band edges

A valley is a minimum of a band's distance from the gap. Minima with a barrier of under 15 meV between them count as one valley, which is placed at a point of symmetry if it holds one, and its depth is that of its lowest point. These lie within 0.3 eV of their edge. Copies are those that symmetry makes, less any that are joined in that way, and more copies or bands hold more carriers at the same energy.

| Carriers | k | Depth (eV) | Copies | Bands |
| --- | --- | --- | --- | --- |
| holes | (0.5, 0, 0.5) | 0.000 | 1 | 1 |
| holes | (0, 0.5, 0.5) | 0.119 | 1 | 1 |
| electrons | (0, 0, 0) | 0.000 | 1 | 1 |

The highest valence band is 0.06 eV wide among the calculated points, and the lowest conduction band 0.14 eV.

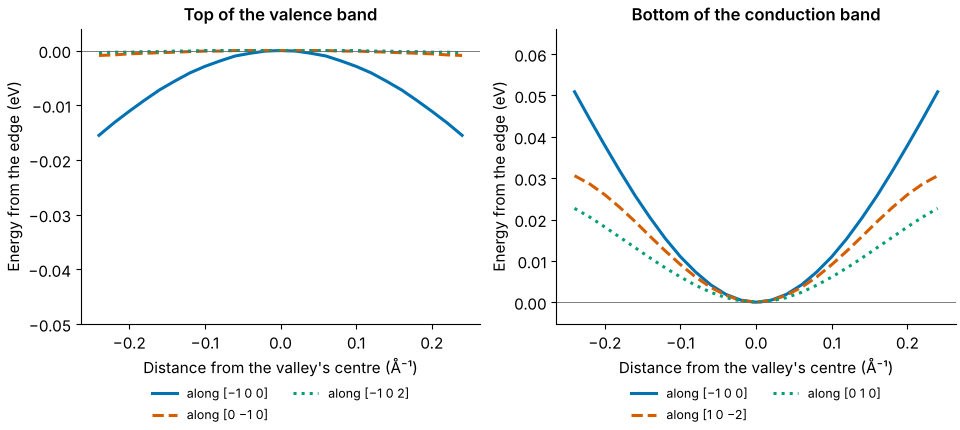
The interpolated bands of Sc3Si2As3F32 (S96) near each edge, in r²SCAN, along the three principal axes of that side's conductivity. Thick lines are the band at the edge, and thin ones any of the next three that come into view. The two panels have their own scales.

The band at the holes' edge, in eV from that edge, through k = (0.5, 0, 0.5):

| Distance (Å⁻¹) | Along [−1 0 0] | Along [0 −1 0] | Along [−1 0 2] |
| --- | --- | --- | --- |
| −0.24 | −0.0155 | −0.0009 | −0.0004 |
| −0.22 | −0.0132 | −0.0008 | −0.0003 |
| −0.20 | −0.0111 | −0.0006 | −0.0003 |
| −0.18 | −0.0091 | −0.0005 | −0.0002 |
| −0.16 | −0.0072 | −0.0004 | −0.0002 |
| −0.14 | −0.0056 | −0.0003 | −0.0001 |
| −0.12 | −0.0041 | −0.0002 | −0.0001 |
| −0.10 | −0.0029 | −0.0001 | 0.0000 |
| −0.08 | −0.0019 | −0.0001 | 0.0000 |
| −0.06 | −0.0010 | 0.0000 | 0.0000 |
| −0.04 | −0.0005 | 0.0000 | 0.0000 |
| −0.02 | −0.0001 | 0.0000 | 0.0000 |
| 0.00 | 0.0000 | 0.0000 | 0.0000 |
| 0.02 | −0.0001 | 0.0000 | 0.0000 |
| 0.04 | −0.0005 | 0.0000 | 0.0000 |
| 0.06 | −0.0010 | 0.0000 | 0.0000 |
| 0.08 | −0.0019 | −0.0001 | 0.0000 |
| 0.10 | −0.0029 | −0.0001 | 0.0000 |
| 0.12 | −0.0041 | −0.0002 | −0.0001 |
| 0.14 | −0.0056 | −0.0003 | −0.0001 |
| 0.16 | −0.0072 | −0.0004 | −0.0002 |
| 0.18 | −0.0091 | −0.0005 | −0.0002 |
| 0.20 | −0.0111 | −0.0006 | −0.0003 |
| 0.22 | −0.0132 | −0.0008 | −0.0003 |
| 0.24 | −0.0155 | −0.0009 | −0.0004 |

Its rise is its mean move away from the gap at ±0.04 Å⁻¹, and a parabola has m/mₑ = 3.81 eV Å² × k² over that rise. These masses are the fitted series' at this one point, and the next section's average over all the warm carriers.

| Along | Rise (meV) | Mass (mₑ) |
| --- | --- | --- |
| [−1 0 0] | 0.50 | 12 |
| [0 −1 0] | 0.00 | flat |
| [−1 0 2] | 0.00 | flat |

The band at the electrons' edge, in eV from that edge, through k = (0, 0, 0):

| Distance (Å⁻¹) | Along [−1 0 0] | Along [1 0 −2] | Along [0 1 0] |
| --- | --- | --- | --- |
| −0.24 | 0.0509 | 0.0306 | 0.0227 |
| −0.22 | 0.0443 | 0.0286 | 0.0206 |
| −0.20 | 0.0379 | 0.0260 | 0.0182 |
| −0.18 | 0.0317 | 0.0229 | 0.0157 |
| −0.16 | 0.0258 | 0.0195 | 0.0132 |
| −0.14 | 0.0204 | 0.0159 | 0.0107 |
| −0.12 | 0.0154 | 0.0124 | 0.0083 |
| −0.10 | 0.0110 | 0.0091 | 0.0061 |
| −0.08 | 0.0073 | 0.0061 | 0.0041 |
| −0.06 | 0.0042 | 0.0036 | 0.0024 |
| −0.04 | 0.0019 | 0.0017 | 0.0011 |
| −0.02 | 0.0005 | 0.0004 | 0.0003 |
| 0.00 | 0.0000 | 0.0000 | 0.0000 |
| 0.02 | 0.0005 | 0.0004 | 0.0003 |
| 0.04 | 0.0019 | 0.0017 | 0.0011 |
| 0.06 | 0.0042 | 0.0036 | 0.0024 |
| 0.08 | 0.0073 | 0.0061 | 0.0041 |
| 0.10 | 0.0110 | 0.0091 | 0.0061 |
| 0.12 | 0.0154 | 0.0124 | 0.0083 |
| 0.14 | 0.0204 | 0.0159 | 0.0107 |
| 0.16 | 0.0258 | 0.0195 | 0.0132 |
| 0.18 | 0.0317 | 0.0229 | 0.0157 |
| 0.20 | 0.0379 | 0.0260 | 0.0182 |
| 0.22 | 0.0443 | 0.0286 | 0.0206 |
| 0.24 | 0.0509 | 0.0306 | 0.0227 |

Its rises and masses are found in the same way.

| Along | Rise (meV) | Mass (mₑ) |
| --- | --- | --- |
| [−1 0 0] | 1.90 | 3.2 |
| [1 0 −2] | 1.70 | 3.6 |
| [0 1 0] | 1.10 | 5.5 |

### Effective masses

The mass that counts for conduction averages over every valley and band that the carriers occupy. With one time τ between collisions, σ = ne²τ/m, so the calculated σ/τ and n give the tensor 1/m without any knowledge of τ.

For holes at 300 K, BoltzTraP2 returned these densities and conductivities, with σ/τ in 10¹⁶ S/(m s):

| Fermi level into the band (eV) | Holes per cm³ | xx | xy | xz | yy | yz | zz |
| --- | --- | --- | --- | --- | --- | --- | --- |
| −0.310 | 1.05×10¹⁶ | 0.0011 | 0.0000 | 0.0000 | 0.0000 | 0.0000 | 0.0000 |
| −0.290 | 2.29×10¹⁶ | 0.0024 | 0.0000 | 0.0000 | 0.0000 | 0.0000 | 0.0000 |
| −0.270 | 4.95×10¹⁶ | 0.0052 | 0.0000 | 0.0000 | 0.0000 | 0.0000 | 0.0000 |
| −0.250 | 1.07×10¹⁷ | 0.0112 | 0.0000 | 0.0001 | 0.0000 | 0.0000 | 0.0000 |
| −0.230 | 2.33×10¹⁷ | 0.0243 | 0.0000 | 0.0002 | 0.0000 | 0.0000 | 0.0000 |
| −0.210 | 5.05×10¹⁷ | 0.0526 | 0.0001 | 0.0004 | 0.0001 | 0.0000 | 0.0000 |
| −0.190 | 1.09×10¹⁸ | 0.1140 | 0.0001 | 0.0009 | 0.0002 | 0.0000 | 0.0001 |
| −0.170 | 2.37×10¹⁸ | 0.2469 | 0.0002 | 0.0019 | 0.0005 | 0.0000 | 0.0002 |
| −0.150 | 5.13×10¹⁸ | 0.5343 | 0.0005 | 0.0040 | 0.0010 | 0.0000 | 0.0004 |
| −0.130 | 1.11×10¹⁹ | 1.1542 | 0.0011 | 0.0087 | 0.0022 | 0.0000 | 0.0008 |
| −0.110 | 2.39×10¹⁹ | 2.4835 | 0.0024 | 0.0187 | 0.0046 | 0.0000 | 0.0018 |
| −0.090 | 5.13×10¹⁹ | 5.2981 | 0.0050 | 0.0398 | 0.0098 | 0.0000 | 0.0039 |

Between those rows, the 1.0×10¹⁷ holes per cm³ of a net doping of 10¹⁷ have this σ/τ, in the same unit:

```
    0.010427     0.000010     0.000078
    0.000010     0.000019     0.000000
    0.000078     0.000000     0.000008
```

Dividing by ne²/mₑ = 0.2818, also in that unit, gives 1/m in 1/mₑ:

```
    0.03700     0.00004     0.00028
    0.00004     0.00007     0.00000
    0.00028     0.00000     0.00003
```

Its principal masses are 27 along [1 0 0], over 30 along [0 1 0] and over 30 along [−1 0 2]. The conductivity mass of grains side by side is their harmonic mean, 80.9 mₑ, which says only that the band is flat and its carriers are localised. The Fermi level lies 0.252 eV from the edge, inside the gap, where one parabolic band of free electrons would hold 1.47×10¹⁵ per cm³. The density-of-states mass is therefore (1.00×10¹⁷/1.47×10¹⁵)^(2/3) = 16.6 mₑ.

With four different tenths of the k-points left out of the fit, though never the two at the edges, the conductivity mass is 80.81, 80.84, 80.92 and 80.87. Its largest change, 0.058 mₑ, is taken as the error from the sampling.

For electrons at 300 K, BoltzTraP2 returned these densities and conductivities, with σ/τ in 10¹⁶ S/(m s):

| Fermi level into the band (eV) | Electrons per cm³ | xx | xy | xz | yy | yz | zz |
| --- | --- | --- | --- | --- | --- | --- | --- |
| −0.270 | 1.25×10¹⁶ | 0.0048 | −0.0002 | 0.0003 | 0.0006 | −0.0001 | 0.0013 |
| −0.250 | 2.70×10¹⁶ | 0.0104 | −0.0004 | 0.0006 | 0.0014 | −0.0001 | 0.0029 |
| −0.230 | 5.85×10¹⁶ | 0.0226 | −0.0008 | 0.0012 | 0.0030 | −0.0003 | 0.0063 |
| −0.210 | 1.27×10¹⁷ | 0.0491 | −0.0017 | 0.0026 | 0.0066 | −0.0006 | 0.0136 |
| −0.190 | 2.75×10¹⁷ | 0.1064 | −0.0038 | 0.0056 | 0.0143 | −0.0013 | 0.0294 |
| −0.170 | 5.96×10¹⁷ | 0.2305 | −0.0082 | 0.0122 | 0.0309 | −0.0028 | 0.0637 |
| −0.150 | 1.29×10¹⁸ | 0.4993 | −0.0177 | 0.0264 | 0.0670 | −0.0061 | 0.1379 |
| −0.130 | 2.80×10¹⁸ | 1.0806 | −0.0383 | 0.0570 | 0.1448 | −0.0132 | 0.2981 |
| −0.110 | 6.05×10¹⁸ | 2.3346 | −0.0825 | 0.1229 | 0.3118 | −0.0284 | 0.6424 |
| −0.090 | 1.30×10¹⁹ | 5.0250 | −0.1768 | 0.2635 | 0.6669 | −0.0605 | 1.3751 |
| −0.070 | 2.79×10¹⁹ | 10.7296 | −0.3735 | 0.5574 | 1.4049 | −0.1268 | 2.9020 |
| −0.050 | 5.92×10¹⁹ | 22.5355 | −0.7672 | 1.1483 | 2.8684 | −0.2559 | 5.9468 |

Between those rows, the 1.0×10¹⁷ electrons per cm³ of a net doping of 10¹⁷ have this σ/τ, in the same unit:

```
    0.038674    -0.001373     0.002044
   -0.001373     0.005194    -0.000473
    0.002044    -0.000473     0.010692
```

Dividing by ne²/mₑ = 0.2818, also in that unit, gives 1/m in 1/mₑ:

```
    0.13724    -0.00487     0.00725
   -0.00487     0.01843    -0.00168
    0.00725    -0.00168     0.03794
```

Its principal masses are 7.2 along [1 0 0], 27 along [−1 0 2] and over 30 along [0 1 0]. The conductivity mass of grains side by side is their harmonic mean, 15.5 mₑ. The Fermi level lies 0.216 eV from the edge, inside the gap, where one parabolic band of free electrons would hold 5.86×10¹⁵ per cm³. The density-of-states mass is therefore (1.00×10¹⁷/5.86×10¹⁵)^(2/3) = 6.63 mₑ.

With four different tenths of the k-points left out of the fit, though never the two at the edges, the conductivity mass is 15.55, 15.58, 15.58 and 15.54. Its largest change, 0.081 mₑ, is taken as the error from the sampling. BoltzTraP2's four fits and sums, for both carriers, took 21 s on 4 CPUs (AMD EPYC).

Hotter carriers reach further from the edge, where a band is no longer a parabola and other valleys begin:

| Carriers | T (K) | Lightest | Middle | Heaviest | Conductivity mass | Density-of-states mass |
| --- | --- | --- | --- | --- | --- | --- |
| holes | 300 | 27.0 | over 30 | over 30 | over 30 | 16.6 |
| holes | 600 | over 30 | over 30 | over 30 | over 30 | 11.2 |
| holes | 900 | over 30 | over 30 | over 30 | over 30 | 8.86 |
| electrons | 300 | 7.25 | 26.7 | over 30 | 15.5 | 6.63 |
| electrons | 600 | 11.8 | over 30 | over 30 | 28.3 | 5.90 |
| electrons | 900 | 16.8 | over 30 | over 30 | over 30 | 5.05 |

### The undoped crystal

A band holds carriers as N = 2(m kT/2πħ²)^(3/2) levels at its edge would, with m the density-of-states mass above. Heat then excites nᵢ = √(N_c N_v) exp(−E_g/2kT) of each kind. The gap is 5.693 + 6.150 = 11.843 eV, with the correction from the dielectric-dependent hybrid of r²SCAN, and is kept at its value for atoms at rest. Hybrids differ in how much exact exchange they mix in, and so in the gap. In the calculation of this polymorph's optics, HSE06 widens it by 7.447 − 5.688 = 1.759 eV. That would multiply nᵢ at 300 K by exp((6.150 − 1.759) eV/2kT), which is about 7.6×10³⁶, and shows how uncertain nᵢ is.

| T (K) | N_c (per cm³) | N_v (per cm³) | E_g/2kT | nᵢ (per cm³) | Fermi level above the valence top (eV) |
| --- | --- | --- | --- | --- | --- |
| 300 | 4.28×10²⁰ | 1.70×10²¹ | 229.06 | 2.84×10⁻⁷⁹ | 5.939 |
| 600 | 1.02×10²¹ | 2.66×10²¹ | 114.53 | 3.00×10⁻²⁹ | 5.946 |
| 900 | 1.48×10²¹ | 3.44×10²¹ | 76.35 | 1.56×10⁻¹² | 5.954 |

### Limits

A mass's error bar is its largest change when a tenth of the k-points is left out of the fit. That covers the sampling alone, and not the functional or the model. No Boltzmann mobility is given for holes. The holes' conductivity mass is over 3 electron masses, so they would go only about an atomic spacing between collisions, and band transport doesn't describe them. No Boltzmann mobility is given for electrons. The electrons' conductivity mass is over 3 electron masses, so they would go only about an atomic spacing between collisions, and band transport doesn't describe them. Whether the crystal can be doped is a question for its defects.

## Thermoelectric transport in Sc3Si2As3F32 (S96)

The bands are VASP's, in r²SCAN, with a Hubbard U where the polymorph has one.

The values are those of state S96, which stands for the polymorph. The bands, and any rates of scattering, are those of the calculation of the carriers.

### From the bands alone

The Seebeck coefficient S is the mean entropy that a carrier takes with it, over its charge. It depends on how the time between collisions changes with energy, and not on its size, so with few carriers, all of one kind, the bands nearly settle it. Rigid bands are filled to each doping. Two simple models show how much it hangs on the scattering: one time for all carriers, and a rate in proportion to the density of states, as sound waves give. σ/τ is the conductivity for each second of that one time. A mean S is tr(σS)/tr σ, in which each direction counts by its conductivity, so off-diagonal terms can put it outside the three entries shown. The second model's rate can turn the sign of S, which is that model's doing and no prediction. Where heat excites about as many carriers as the doping gives, electrons and holes cancel in S, which then hangs on the gap and on the ratio of their times.

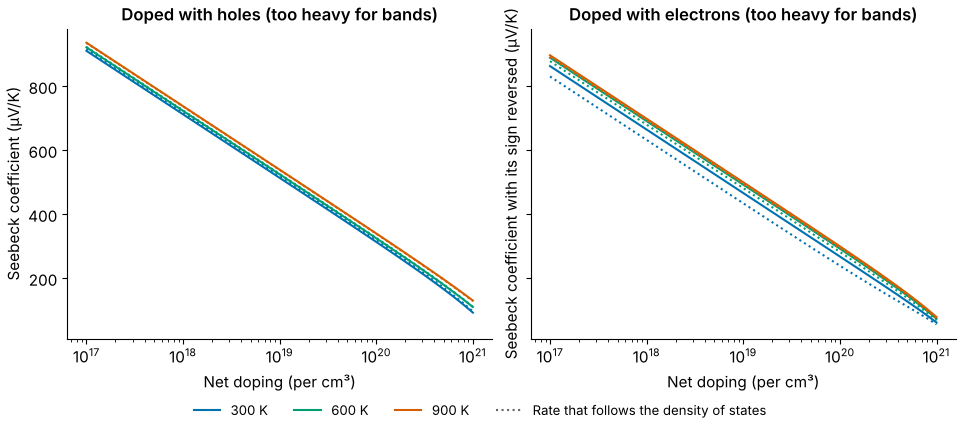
The Seebeck coefficient of Sc3Si2As3F32 (S96) from its bands alone, for grains side by side. Solid lines give every carrier the same time between collisions, and dotted ones a rate of scattering in proportion to the density of states. Where the carriers are too heavy for bands, the values are only formal.

With holes, which are too heavy for band transport, so that these are formal values, BoltzTraP2's sums give the following, with S in μV/K:

| T (K) | Net doping per cm³ | Fermi level into the band (eV) | S xx | S yy | S zz | Mean S | Mean S in the second model | σ/τ (S/(m s)) |
| --- | --- | --- | --- | --- | --- | --- | --- | --- |
| 300 | 10¹⁷ | −0.252 | +911 | +883 | +881 | +911 | +917 | 3.48×10¹³ |
| 300 | 3×10¹⁷ | −0.223 | +817 | +788 | +786 | +816 | +822 | 1.05×10¹⁴ |
| 300 | 10¹⁸ | −0.192 | +713 | +684 | +682 | +713 | +718 | 3.48×10¹⁴ |
| 300 | 3×10¹⁸ | −0.164 | +618 | +589 | +588 | +618 | +623 | 1.04×10¹⁵ |
| 300 | 10¹⁹ | −0.133 | +514 | +486 | +484 | +514 | +520 | 3.48×10¹⁵ |
| 300 | 3×10¹⁹ | −0.104 | +419 | +391 | +389 | +419 | +424 | 1.04×10¹⁶ |
| 300 | 10²⁰ | −0.072 | +314 | +286 | +283 | +314 | +319 | 3.41×10¹⁶ |
| 300 | 3×10²⁰ | −0.042 | +215 | +188 | +184 | +214 | +220 | 9.80×10¹⁶ |
| 300 | 10²¹ | −0.003 | +93 | +77 | +66 | +93 | +97 | 2.70×10¹⁷ |
| 600 | 10¹⁷ | −0.527 | +922 | +940 | +935 | +922 | +923 | 1.76×10¹³ |
| 600 | 3×10¹⁷ | −0.470 | +827 | +845 | +841 | +827 | +829 | 5.29×10¹³ |
| 600 | 10¹⁸ | −0.408 | +724 | +741 | +737 | +724 | +725 | 1.76×10¹⁴ |
| 600 | 3×10¹⁸ | −0.351 | +629 | +647 | +642 | +629 | +630 | 5.29×10¹⁴ |
| 600 | 10¹⁹ | −0.288 | +525 | +543 | +539 | +525 | +526 | 1.76×10¹⁵ |
| 600 | 3×10¹⁹ | −0.231 | +430 | +448 | +444 | +430 | +431 | 5.26×10¹⁵ |
| 600 | 10²⁰ | −0.168 | +325 | +345 | +340 | +325 | +326 | 1.72×10¹⁶ |
| 600 | 3×10²⁰ | −0.109 | +227 | +250 | +246 | +227 | +228 | 4.92×10¹⁶ |
| 600 | 10²¹ | −0.037 | +110 | +148 | +145 | +110 | +111 | 1.35×10¹⁷ |
| 900 | 10¹⁷ | −0.810 | +936 | +1051 | +1213 | +937 | +936 | 1.09×10¹³ |
| 900 | 3×10¹⁷ | −0.725 | +841 | +957 | +1118 | +842 | +841 | 3.28×10¹³ |
| 900 | 10¹⁸ | −0.632 | +738 | +853 | +1014 | +738 | +737 | 1.09×10¹⁴ |
| 900 | 3×10¹⁸ | −0.546 | +643 | +758 | +920 | +643 | +643 | 3.28×10¹⁴ |
| 900 | 10¹⁹ | −0.453 | +539 | +655 | +816 | +540 | +539 | 1.09×10¹⁵ |
| 900 | 3×10¹⁹ | −0.367 | +444 | +560 | +723 | +445 | +444 | 3.26×10¹⁵ |
| 900 | 10²⁰ | −0.273 | +339 | +458 | +623 | +340 | +339 | 1.07×10¹⁶ |
| 900 | 3×10²⁰ | −0.185 | +242 | +368 | +539 | +243 | +242 | 3.06×10¹⁶ |
| 900 | 10²¹ | −0.080 | +130 | +284 | +476 | +130 | +129 | 8.59×10¹⁶ |

With four different tenths of the k-points left out of the fit, the mean S at 300 K and 10¹⁹ holes per cm³ is +514.1, +514.1, +514.1 and +514.1.

With electrons, which are too heavy for band transport, so that these are formal values, BoltzTraP2's sums give the following, with S in μV/K:

| T (K) | Net doping per cm³ | Fermi level into the band (eV) | S xx | S yy | S zz | Mean S | Mean S in the second model | σ/τ (S/(m s)) |
| --- | --- | --- | --- | --- | --- | --- | --- | --- |
| 300 | 10¹⁷ | −0.216 | −886 | −809 | −813 | −863 | −831 | 1.82×10¹⁴ |
| 300 | 3×10¹⁷ | −0.188 | −791 | −714 | −719 | −769 | −736 | 5.46×10¹⁴ |
| 300 | 10¹⁸ | −0.157 | −687 | −611 | −615 | −665 | −633 | 1.82×10¹⁵ |
| 300 | 3×10¹⁸ | −0.128 | −593 | −516 | −520 | −570 | −538 | 5.45×10¹⁵ |
| 300 | 10¹⁹ | −0.097 | −489 | −412 | −416 | −467 | −435 | 1.81×10¹⁶ |
| 300 | 3×10¹⁹ | −0.068 | −394 | −317 | −321 | −372 | −341 | 5.37×10¹⁶ |
| 300 | 10²⁰ | −0.036 | −290 | −211 | −215 | −268 | −239 | 1.73×10¹⁷ |
| 300 | 3×10²⁰ | −0.003 | −193 | −112 | −114 | −173 | −151 | 4.72×10¹⁷ |
| 300 | 10²¹ | +0.043 | −76 | +10 | +20 | −62 | −56 | 1.14×10¹⁸ |
| 600 | 10¹⁷ | −0.477 | −900 | −851 | −848 | −890 | −879 | 9.94×10¹³ |
| 600 | 3×10¹⁷ | −0.420 | −806 | −756 | −754 | −795 | −784 | 2.98×10¹⁴ |
| 600 | 10¹⁸ | −0.358 | −702 | −652 | −650 | −691 | −680 | 9.94×10¹⁴ |
| 600 | 3×10¹⁸ | −0.301 | −607 | −558 | −555 | −597 | −586 | 2.98×10¹⁵ |
| 600 | 10¹⁹ | −0.239 | −503 | −454 | −451 | −493 | −482 | 9.91×10¹⁵ |
| 600 | 3×10¹⁹ | −0.182 | −408 | −359 | −356 | −398 | −387 | 2.95×10¹⁶ |
| 600 | 10²⁰ | −0.118 | −303 | −253 | −250 | −293 | −282 | 9.60×10¹⁶ |
| 600 | 3×10²⁰ | −0.057 | −204 | −154 | −150 | −194 | −185 | 2.68×10¹⁷ |
| 600 | 10²¹ | +0.023 | −82 | −32 | −22 | −74 | −68 | 6.81×10¹⁷ |
| 900 | 10¹⁷ | −0.745 | −904 | −871 | −865 | −897 | −891 | 6.69×10¹³ |
| 900 | 3×10¹⁷ | −0.660 | −809 | −776 | −771 | −803 | −797 | 2.01×10¹⁴ |
| 900 | 10¹⁸ | −0.566 | −705 | −672 | −667 | −699 | −693 | 6.69×10¹⁴ |
| 900 | 3×10¹⁸ | −0.481 | −611 | −578 | −572 | −604 | −598 | 2.01×10¹⁵ |
| 900 | 10¹⁹ | −0.387 | −507 | −474 | −468 | −500 | −494 | 6.67×10¹⁵ |
| 900 | 3×10¹⁹ | −0.302 | −412 | −379 | −373 | −405 | −399 | 1.99×10¹⁶ |
| 900 | 10²⁰ | −0.206 | −306 | −273 | −268 | −300 | −294 | 6.49×10¹⁶ |
| 900 | 3×10²⁰ | −0.116 | −207 | −174 | −168 | −201 | −196 | 1.82×10¹⁷ |
| 900 | 10²¹ | −0.001 | −84 | −54 | −43 | −79 | −75 | 4.69×10¹⁷ |

With four different tenths of the k-points left out of the fit, the mean S at 300 K and 10¹⁹ electrons per cm³ is −466.5, −466.6, −467.0 and −467.1.

### Limits

The error bar on a Seebeck coefficient from the bands alone is its largest change when a tenth of the k-points is left out of the fit. That covers the sampling alone, and not the functional or the model. No power factor is given for holes. The holes' conductivity mass is over 3 electron masses, so they would go only about an atomic spacing between collisions, and band transport doesn't describe them. No power factor is given for electrons. The electrons' conductivity mass is over 3 electron masses, so they would go only about an atomic spacing between collisions, and band transport doesn't describe them. The holes are so heavy that they may hop, and the Seebeck coefficient of a band then doesn't apply. The electrons are so heavy that they may hop, and the Seebeck coefficient of a band then doesn't apply. The bands are taken as rigid, and as they are at 0 K. Whether the crystal can be doped so far, or survives these temperatures, isn't decided here.
